# Simulated properties of Zr5Po4F12, polymorph S1

The nominal charges in Zr5Po4F12 are Zr +4, Po -2 and F -1. A structure search gave the polymorphs and their orderings their names. PET-MAD and PET-OMat are open learned potentials, and are named wherever they're used. Our DFT code, like VASP, is a plane-wave DFT code. These logs supplement a report on the compound, whose other calculations supply the inputs that aren't derived here.

S1, an ordered state, as partly relaxed in r²SCAN+rVV10 with no U, in fractional coordinates:
P1; a 7.777, b 7.874, c 14.780, α 96.7, β 102.2, γ 107.1
Zr 0.168 0.229 0.244
Zr 0.578 0.456 0.750
Zr 0.014 0.289 0.740
Zr 0.172 0.294 0.490
Zr 0.938 0.359 0.975
Zr 0.157 0.738 0.239
Zr 0.579 0.952 0.729
Zr 0.003 0.790 0.727
Zr 0.160 0.785 0.481
Zr 0.943 0.852 0.975
Po 0.606 0.493 0.956
Po 0.845 0.880 0.167
Po 0.314 0.495 0.130
Po 0.405 0.085 0.397
Po 0.597 0.994 0.935
Po 0.854 0.370 0.169
Po 0.320 0.008 0.126
Po 0.404 0.588 0.399
F 0.127 0.361 0.883
F 0.082 0.059 0.706
F 0.007 0.199 0.360
F 0.039 0.303 0.600
F 0.402 0.365 0.600
F 0.014 0.748 0.586
F 0.747 0.153 0.657
F 0.028 0.132 0.985
F 0.083 0.020 0.505
F 0.299 0.377 0.754
F 0.866 0.079 0.805
F 0.399 0.875 0.589
F 0.114 0.910 0.866
F 0.493 0.178 0.728
F 0.992 0.721 0.353
F 0.088 0.570 0.750
F 0.755 0.838 0.665
F 0.823 0.379 0.810
F 0.768 0.530 0.668
F 0.043 0.633 0.961
F 0.058 0.505 0.481
F 0.287 0.868 0.735
F 0.812 0.711 0.818
F 0.487 0.672 0.722
Zr has 7 or 8 Po/F at 1.98–3.27 Å (uncounted ones from 2.98).
By those neighbours, the Zr polyhedra share corners, edges and faces with one another and form a three-dimensional network. All the bonds between cations and anions together form a three-dimensional network.

A calculation below may use another cell or other axes, or relax the structure again.

## Charges and bonding of Zr5Po4F12 in polymorph S1

It is one ordered structure, in space group P1.

Bader's analysis divides space at the surfaces across which the electron density has no gradient, so that each nucleus has a basin. The basins were found in the density of all electrons, rebuilt from the projector-augmented waves, with the weights of Yu and Trinkle in critic2. The smooth valence density was then added up in them, since a grid can't resolve the cusps at the nuclei.

The cell has 42 atoms, and these vectors in Å, which fix the axes x, y and z and all fractional coordinates: a₁ = (7.7769, 0.0000, 0.0000); a₂ = (-2.3170, 7.5259, 0.0000); a₃ = (-3.1325, -2.7691, 14.1764). The density is that of r²SCAN+rVV10 in VASP at 600 eV, on a 3×3×2 mesh of k-points, and is tabulated on a grid of 120×120×216 points.

```
       N       E                     dE             d eps       ncg     rms          rms(c)
DAV:   1    -0.909100186637E+03   -0.90910E+03   -0.19301E+01  7504   0.172E+01    0.464E+00
DAV:   2    -0.908390667930E+03    0.70952E+00   -0.22944E+00  8608   0.124E+01    0.185E+00
DAV:   3    -0.908383425020E+03    0.72429E-02   -0.62811E-01  9216   0.294E+00    0.102E+00
DAV:   4    -0.908380621092E+03    0.28039E-02   -0.82299E-02  9008   0.171E+00    0.439E-01
DAV:   5    -0.908380195884E+03    0.42521E-03   -0.20982E-02  9144   0.620E-01    0.128E-01
DAV:   6    -0.908380545468E+03   -0.34958E-03   -0.45033E-03  9336   0.300E-01    0.957E-02
DAV:   7    -0.908380549641E+03   -0.41723E-05   -0.11227E-03  8432   0.169E-01    0.294E-02
DAV:   8    -0.908380564782E+03   -0.15141E-04   -0.22326E-04  6352   0.552E-02    0.109E-02
DAV:   9    -0.908380571265E+03   -0.64829E-05   -0.49473E-05  4312   0.383E-02
   1 F= -.90838057E+03 E0= -.90838057E+03  d E =-.250620E-36
```

This is critic2's table, with the atoms in order of atomic number. Volumes are in bohr³, each of 0.14818 Å³. The last column has the valence electrons in each basin, and the columns cp, ncp and mult, which label the sites, aren't used. Nor are Pop and Lap, the sums of the whole density and its Laplacian, which the cusps spoil.

```
* Integrated atomic properties
# Integrable properties 1 to 4
# Id   cp   ncp   Name  Z   mult     Volume            Pop             Lap          electrons
  1    1    1      F    9   --   9.19629747E+01  9.68771936E+00  5.50896357E-01  7.73344266E+00
  2    2    2      F    9   --   8.61830145E+01  9.70624119E+00  1.04772356E+00  7.73129777E+00
  3    3    3      F    9   --   1.15424248E+02  9.79704736E+00 -4.28285380E-01  7.76872453E+00
  4    4    4      F    9   --   1.05479484E+02  9.68392531E+00  4.23487784E-01  7.74522227E+00
  5    5    5      F    9   --   9.90219590E+01  9.72704446E+00  2.26545704E-01  7.75861268E+00
  6    6    6      F    9   --   1.04892701E+02  9.69684443E+00  2.40706464E+00  7.73865358E+00
  7    7    7      F    9   --   1.00696517E+02  9.70367987E+00 -1.04285748E-01  7.74023494E+00
  8    8    8      F    9   --   8.25660881E+01  9.76935977E+00  2.16531385E-01  7.78641441E+00
  9    9    9      F    9   --   1.13788218E+02  9.78583705E+00  4.56855773E+00  7.76248985E+00
  10   10   10     F    9   --   8.22020791E+01  9.79673615E+00 -3.60893250E-01  7.74597961E+00
  11   11   11     F    9   --   7.10128504E+01  9.77526625E+00  2.41735079E-01  7.78225733E+00
  12   12   12     F    9   --   9.59153380E+01  9.83196498E+00 -1.26117806E-01  7.76176910E+00
  13   13   13     F    9   --   9.66869825E+01  9.73260866E+00 -1.41062502E-01  7.73956753E+00
  14   14   14     F    9   --   8.52282794E+01  9.73012411E+00 -4.60730233E-01  7.74105116E+00
  15   15   15     F    9   --   1.16172947E+02  9.74453231E+00 -3.19613048E-02  7.76200674E+00
  16   16   16     F    9   --   9.02258530E+01  9.71089059E+00 -9.96602103E-01  7.73495726E+00
  17   17   17     F    9   --   9.32128518E+01  9.70051450E+00  2.31370251E-01  7.74478698E+00
  18   18   18     F    9   --   7.10204720E+01  9.79209995E+00  2.19694981E-01  7.79682510E+00
  19   19   19     F    9   --   9.97049709E+01  9.72607826E+00  8.90161480E-02  7.74459990E+00
  20   20   20     F    9   --   9.16427309E+01  9.76977570E+00  7.02335076E-01  7.77904933E+00
  21   21   21     F    9   --   1.13434050E+02  9.77886249E+00 -3.96239847E-02  7.76008456E+00
  22   22   22     F    9   --   8.27339439E+01  9.70728554E+00 -3.94275234E-01  7.75342275E+00
  23   23   23     F    9   --   7.07563985E+01  9.74013111E+00  5.55742932E-02  7.79780401E+00
  24   24   24     F    9   --   8.80976595E+01  9.72526199E+00 -1.32708932E-01  7.74508974E+00
  25   25   25     Zr   40  --   1.10104690E+02  3.67500162E+01 -1.66517012E-02  1.03445230E+01
  26   26   26     Zr   40  --   7.12590503E+01  3.60219439E+01 -1.49056435E+00  9.35387937E+00
  27   27   27     Zr   40  --   6.24278811E+01  3.63814124E+01 -5.65876665E-01  9.09091780E+00
  28   28   28     Zr   40  --   8.04844570E+01  3.59730862E+01 -2.85090047E-01  9.43071544E+00
  29   29   29     Zr   40  --   9.09743049E+01  3.63924748E+01 -6.05091380E-01  9.85929448E+00
  30   30   30     Zr   40  --   1.13085399E+02  3.67612801E+01  3.17613866E-01  1.03479840E+01
  31   31   31     Zr   40  --   7.18320854E+01  3.58248167E+01 -6.00320142E-02  9.35834442E+00
  32   32   32     Zr   40  --   6.29074015E+01  3.58950715E+01 -9.16200881E-01  9.08694301E+00
  33   33   33     Zr   40  --   7.90825425E+01  4.10938312E+01 -3.93168114E+00  9.44547562E+00
  34   34   34     Zr   40  --   9.15995045E+01  3.63581936E+01 -9.05132123E-02  9.83793713E+00
  35   35   35     Po   84  --   2.81508189E+02  7.84404247E+01  3.52974304E+00  1.86458752E+01
  36   36   36     Po   84  --   3.02449132E+02  7.95574495E+01  1.54522716E+00  1.86833492E+01
  37   37   37     Po   84  --   2.93092647E+02  7.95922033E+01 -2.49733538E+00  1.86637946E+01
  38   38   38     Po   84  --   3.71751056E+02  7.98450688E+01 -4.70690230E-01  1.88337378E+01
  39   39   39     Po   84  --   2.92423206E+02  8.04894807E+01 -2.79822016E+00  1.86526887E+01
  40   40   40     Po   84  --   3.05882048E+02  7.82070768E+01  4.59008755E-02  1.87029912E+01
  41   41   41     Po   84  --   2.97511954E+02  8.18700005E+01  1.48629642E+00  1.86848324E+01
  42   42   42     Po   84  --   3.72756570E+02  7.96472024E+01 -9.60820712E-01  1.88223756E+01
------------------------------------------------------------------------------------------------
  Sum                            5.59919473E+03  1.23892086E+03  1.17260646E-11  4.32000003E+02
```

critic2 took 11.7 s, reading the grids included, with 16 threads (AMD EPYC).

The basins hold 432.000 of the cell's 432 valence electrons, and fill 829.71 of its 829.72 Å³. An atom's charge is the valence count that the calculation gives it, less the electrons N in its basin. Its radius is that of a sphere of the basin's volume.

| Site | Atoms | Fractional position | Valence | N | Charge (e) | Volume (Å³) | Radius (Å) |
| --- | --- | --- | --- | --- | --- | --- | --- |
| Zr1 | 1 | 0.168 0.229 0.244 | 12 | 10.345 | +1.655 | 16.32 | 1.57 |
| Zr2 | 1 | 0.578 0.456 0.750 | 12 | 9.354 | +2.646 | 10.56 | 1.36 |
| Zr3 | 1 | 0.014 0.289 0.740 | 12 | 9.091 | +2.909 | 9.25 | 1.30 |
| Zr4 | 1 | 0.172 0.294 0.490 | 12 | 9.431 | +2.569 | 11.93 | 1.42 |
| Zr5 | 1 | 0.938 0.359 0.975 | 12 | 9.859 | +2.141 | 13.48 | 1.48 |
| Zr6 | 1 | 0.157 0.738 0.239 | 12 | 10.348 | +1.652 | 16.76 | 1.59 |
| Zr7 | 1 | 0.579 0.952 0.729 | 12 | 9.358 | +2.642 | 10.64 | 1.36 |
| Zr8 | 1 | 0.003 0.790 0.727 | 12 | 9.087 | +2.913 | 9.32 | 1.31 |
| Zr9 | 1 | 0.160 0.785 0.481 | 12 | 9.445 | +2.555 | 11.72 | 1.41 |
| Zr10 | 1 | 0.943 0.852 0.975 | 12 | 9.838 | +2.162 | 13.57 | 1.48 |
| Po1 | 1 | 0.606 0.493 0.956 | 18 | 18.646 | -0.646 | 41.72 | 2.15 |
| Po2 | 1 | 0.845 0.880 0.167 | 18 | 18.683 | -0.683 | 44.82 | 2.20 |
| Po3 | 1 | 0.314 0.495 0.130 | 18 | 18.664 | -0.664 | 43.43 | 2.18 |
| Po4 | 1 | 0.405 0.085 0.397 | 18 | 18.834 | -0.834 | 55.09 | 2.36 |
| Po5 | 1 | 0.597 0.994 0.935 | 18 | 18.653 | -0.653 | 43.33 | 2.18 |
| Po6 | 1 | 0.854 0.370 0.169 | 18 | 18.703 | -0.703 | 45.33 | 2.21 |
| Po7 | 1 | 0.320 0.008 0.126 | 18 | 18.685 | -0.685 | 44.09 | 2.19 |
| Po8 | 1 | 0.404 0.588 0.399 | 18 | 18.822 | -0.822 | 55.24 | 2.36 |
| F1 | 1 | 0.127 0.361 0.883 | 7 | 7.733 | -0.733 | 13.63 | 1.48 |
| F2 | 1 | 0.082 0.059 0.706 | 7 | 7.731 | -0.731 | 12.77 | 1.45 |
| F3 | 1 | 0.007 0.199 0.360 | 7 | 7.769 | -0.769 | 17.10 | 1.60 |
| F4 | 1 | 0.039 0.303 0.600 | 7 | 7.745 | -0.745 | 15.63 | 1.55 |
| F5 | 1 | 0.402 0.365 0.600 | 7 | 7.759 | -0.759 | 14.67 | 1.52 |
| F6 | 1 | 0.014 0.748 0.586 | 7 | 7.739 | -0.739 | 15.54 | 1.55 |
| F7 | 1 | 0.747 0.153 0.657 | 7 | 7.740 | -0.740 | 14.92 | 1.53 |
| F8 | 1 | 0.028 0.132 0.985 | 7 | 7.786 | -0.786 | 12.24 | 1.43 |
| F9 | 1 | 0.083 0.020 0.505 | 7 | 7.763 | -0.763 | 16.86 | 1.59 |
| F10 | 1 | 0.299 0.377 0.754 | 7 | 7.746 | -0.746 | 12.18 | 1.43 |
| F11 | 1 | 0.866 0.079 0.805 | 7 | 7.782 | -0.782 | 10.52 | 1.36 |
| F12 | 1 | 0.399 0.875 0.589 | 7 | 7.762 | -0.762 | 14.21 | 1.50 |
| F13 | 1 | 0.114 0.910 0.866 | 7 | 7.740 | -0.740 | 14.33 | 1.51 |
| F14 | 1 | 0.493 0.178 0.728 | 7 | 7.741 | -0.741 | 12.63 | 1.44 |
| F15 | 1 | 0.992 0.721 0.353 | 7 | 7.762 | -0.762 | 17.22 | 1.60 |
| F16 | 1 | 0.088 0.570 0.750 | 7 | 7.735 | -0.735 | 13.37 | 1.47 |
| F17 | 1 | 0.755 0.838 0.665 | 7 | 7.745 | -0.745 | 13.81 | 1.49 |
| F18 | 1 | 0.823 0.379 0.810 | 7 | 7.797 | -0.797 | 10.52 | 1.36 |
| F19 | 1 | 0.768 0.530 0.668 | 7 | 7.745 | -0.745 | 14.77 | 1.52 |
| F20 | 1 | 0.043 0.633 0.961 | 7 | 7.779 | -0.779 | 13.58 | 1.48 |
| F21 | 1 | 0.058 0.505 0.481 | 7 | 7.760 | -0.760 | 16.81 | 1.59 |
| F22 | 1 | 0.287 0.868 0.735 | 7 | 7.753 | -0.753 | 12.26 | 1.43 |
| F23 | 1 | 0.812 0.711 0.818 | 7 | 7.798 | -0.798 | 10.48 | 1.36 |
| F24 | 1 | 0.487 0.672 0.722 | 7 | 7.745 | -0.745 | 13.05 | 1.46 |

For an error bar the charges were found again in r²SCAN with lighter settings: 500 eV, a 2×2×1 mesh, a grid of 96×96×180 points and no rVV10.

```
* Integrated atomic properties
# Integrable properties 1 to 4
# Id   cp   ncp   Name  Z   mult     Volume            Pop             Lap          electrons
  1    1    1      F    9   --   9.22212341E+01  9.74883283E+00 -5.84086127E-01  7.73569643E+00
  2    2    2      F    9   --   8.60954392E+01  9.77304971E+00  2.53117347E+00  7.73219357E+00
  3    3    3      F    9   --   1.15753394E+02  9.73509941E+00 -1.16466813E+00  7.76850572E+00
  4    4    4      F    9   --   1.05707449E+02  9.87030365E+00 -6.08097727E-01  7.74771846E+00
  5    5    5      F    9   --   9.94163269E+01  9.77571842E+00 -2.34676460E-01  7.76013597E+00
  6    6    6      F    9   --   1.05416857E+02  9.63210026E+00  9.30206965E-01  7.74111778E+00
  7    7    7      F    9   --   1.00504459E+02  9.70943017E+00 -1.96630900E-02  7.74168749E+00
  8    8    8      F    9   --   8.24096433E+01  9.70128992E+00  1.21398591E+00  7.78543911E+00
  9    9    9      F    9   --   1.14106084E+02  1.02800626E+01  1.46505783E+00  7.76311668E+00
  10   10   10     F    9   --   8.21300164E+01  9.70328998E+00  1.05032172E+00  7.74659292E+00
  11   11   11     F    9   --   7.09544323E+01  9.74262493E+00 -1.31593704E-01  7.78310100E+00
  12   12   12     F    9   --   9.62544004E+01  9.89104851E+00  1.84594717E-01  7.76328198E+00
  13   13   13     F    9   --   9.69219486E+01  9.76109213E+00  8.15919951E-01  7.74126420E+00
  14   14   14     F    9   --   8.50242218E+01  9.87153008E+00  1.40771467E+00  7.74124033E+00
  15   15   15     F    9   --   1.16617751E+02  9.69123631E+00  3.34301232E-01  7.76192377E+00
  16   16   16     F    9   --   9.00487772E+01  9.68002158E+00  2.52556368E+00  7.73550496E+00
  17   17   17     F    9   --   9.32082347E+01  9.63687481E+00 -3.03191805E-01  7.74650508E+00
  18   18   18     F    9   --   7.10020402E+01  9.77855195E+00  4.10700670E-01  7.79786938E+00
  19   19   19     F    9   --   9.92646232E+01  9.81081922E+00 -7.20072816E-01  7.74612986E+00
  20   20   20     F    9   --   9.15562730E+01  9.88128390E+00  9.42388907E-01  7.77846662E+00
  21   21   21     F    9   --   1.13605602E+02  9.63344379E+00  8.49411090E-01  7.76050437E+00
  22   22   22     F    9   --   8.26174915E+01  9.66274672E+00  1.30213658E+00  7.75392396E+00
  23   23   23     F    9   --   7.07295115E+01  9.88020038E+00  4.24780887E-01  7.79897720E+00
  24   24   24     F    9   --   8.79711516E+01  9.73246433E+00  6.01689218E-01  7.74549278E+00
  25   25   25     Zr   40  --   1.10695969E+02  4.90542426E+01 -1.24140932E-01  1.03555106E+01
  26   26   26     Zr   40  --   7.14150753E+01  3.58774242E+01 -2.15798846E+00  9.35319544E+00
  27   27   27     Zr   40  --   6.23615498E+01  3.54302888E+01 -1.34471685E+00  9.08477310E+00
  28   28   28     Zr   40  --   8.08633359E+01  3.59142637E+01 -6.83320236E-01  9.43430197E+00
  29   29   29     Zr   40  --   9.13965265E+01  3.61242902E+01 -9.37235876E-01  9.86439604E+00
  30   30   30     Zr   40  --   1.13584997E+02  4.31157069E+01  9.50189106E-01  1.03584496E+01
  31   31   31     Zr   40  --   7.19888898E+01  3.56799245E+01 -1.22933971E+00  9.35790746E+00
  32   32   32     Zr   40  --   6.29171783E+01  3.60016138E+01 -6.24144991E+00  9.08154963E+00
  33   33   33     Zr   40  --   7.93791884E+01  3.57102626E+01 -7.66973292E-01  9.44856871E+00
  34   34   34     Zr   40  --   9.19837038E+01  3.61125849E+01  9.11558597E-01  9.84224356E+00
  35   35   35     Po   84  --   2.81172925E+02  8.69658953E+01  9.21894114E+00  1.86410641E+01
  36   36   36     Po   84  --   3.01707771E+02  8.03806997E+01 -3.84016210E+00  1.86772388E+01
  37   37   37     Po   84  --   2.92583221E+02  7.76028935E+01 -8.45737753E+00  1.86562758E+01
  38   38   38     Po   84  --   3.70974157E+02  8.00175323E+01 -1.06935429E+00  1.88278036E+01
  39   39   39     Po   84  --   2.92285841E+02  8.04319953E+01 -6.58163162E+00  1.86491933E+01
  40   40   40     Po   84  --   3.05051559E+02  7.74409115E+01  2.50589147E+00  1.86963765E+01
  41   41   41     Po   84  --   2.96925359E+02  8.99445572E+01  4.52509824E+00  1.86775083E+01
  42   42   42     Po   84  --   3.72370118E+02  7.87516547E+01  2.09811461E+00  1.88172483E+01
------------------------------------------------------------------------------------------------
  Sum                            5.59919473E+03  1.26513986E+03  1.48325796E-11  4.31999994E+02
```

critic2 took 4.7 s, reading the grids included, with 16 threads (Intel(R) Xeon(R) Processor).

Then they were found with those settings in the hybrid HSE06.

```
       N       E                     dE             d eps       ncg     rms          rms(c)
DAV:   1    -0.345436757067E+03   -0.34544E+03   -0.15534E+01  2888   0.130E+01    0.341E+00
DAV:   2    -0.345617374151E+03   -0.18062E+00   -0.10248E+00  3696   0.538E+00    0.285E+00
DAV:   3    -0.345626523772E+03   -0.91496E-02   -0.92017E-02  3452   0.183E+00    0.227E+00
DAV:   4    -0.345639931452E+03   -0.13408E-01   -0.38313E-02  2716   0.766E-01    0.179E+00
DAV:   5    -0.345651244146E+03   -0.11313E-01   -0.13736E-02  2452   0.436E-01    0.140E+00
DAV:   6    -0.345659082550E+03   -0.78384E-02   -0.52055E-03  1728   0.346E-01    0.110E+00
DAV:   7    -0.345664675818E+03   -0.55933E-02   -0.42987E-03  1720   0.286E-01    0.870E-01
DAV:   8    -0.345668303848E+03   -0.36280E-02   -0.26185E-03  1524   0.281E-01    0.683E-01
DAV:   9    -0.345670901300E+03   -0.25975E-02   -0.20015E-03  1444   0.247E-01    0.541E-01
DAV:  10    -0.345672753014E+03   -0.18517E-02   -0.17005E-03  1416   0.253E-01    0.429E-01
DAV:  11    -0.345673890060E+03   -0.11370E-02   -0.11860E-03  1384   0.229E-01    0.334E-01
DAV:  12    -0.345674596533E+03   -0.70647E-03   -0.12568E-03  1328   0.221E-01    0.267E-01
DAV:  13    -0.345675028725E+03   -0.43219E-03   -0.72336E-04  1296   0.195E-01    0.204E-01
DAV:  14    -0.345675373338E+03   -0.34461E-03   -0.81336E-04  1296   0.185E-01
   1 F= -.34567537E+03 E0= -.34567537E+03  d E =-.556399E-39
```

```
* Integrated atomic properties
# Integrable properties 1 to 4
# Id   cp   ncp   Name  Z   mult     Volume            Pop             Lap          electrons
  1    1    1      F    9   --   9.23821016E+01  9.76322037E+00 -5.73249506E-01  7.74990893E+00
  2    2    2      F    9   --   8.62144977E+01  9.78540411E+00  2.49233348E+00  7.74474366E+00
  3    3    3      F    9   --   1.16161808E+02  9.75178701E+00 -6.60345135E-01  7.78512359E+00
  4    4    4      F    9   --   1.05813790E+02  9.88249658E+00 -7.95425057E-01  7.76036353E+00
  5    5    5      F    9   --   9.94966505E+01  9.78945646E+00 -2.29336654E-01  7.77392041E+00
  6    6    6      F    9   --   1.05498072E+02  9.64465049E+00  8.32345592E-01  7.75404987E+00
  7    7    7      F    9   --   1.00714345E+02  9.72307478E+00  7.45835549E-03  7.75548391E+00
  8    8    8      F    9   --   8.24390063E+01  9.71915717E+00  1.27136702E+00  7.80262008E+00
  9    9    9      F    9   --   1.14528842E+02  1.02945567E+01  1.50932734E+00  7.77809231E+00
  10   10   10     F    9   --   8.21401128E+01  9.71596102E+00  1.03014177E+00  7.75919458E+00
  11   11   11     F    9   --   7.10738596E+01  9.75592559E+00 -8.49664034E-02  7.79614174E+00
  12   12   12     F    9   --   9.63283402E+01  9.90455381E+00  1.94168354E-01  7.77686338E+00
  13   13   13     F    9   --   9.71667596E+01  9.77545340E+00  8.57908560E-01  7.75551176E+00
  14   14   14     F    9   --   8.51022019E+01  9.88427095E+00  1.40861417E+00  7.75388781E+00
  15   15   15     F    9   --   1.17068593E+02  9.70834789E+00  4.22383105E-01  7.77897432E+00
  16   16   16     F    9   --   9.02511696E+01  9.69221297E+00  2.47080731E+00  7.74784612E+00
  17   17   17     F    9   --   9.33594371E+01  9.64940070E+00 -2.98341485E-01  7.75910667E+00
  18   18   18     F    9   --   7.10504825E+01  9.79037409E+00  4.77877895E-01  7.80941934E+00
  19   19   19     F    9   --   9.94996904E+01  9.82409742E+00 -7.70332938E-01  7.75958864E+00
  20   20   20     F    9   --   9.16796216E+01  9.89758669E+00  1.04308824E+00  7.79421910E+00
  21   21   21     F    9   --   1.13962163E+02  9.64839147E+00  8.53580200E-01  7.77570301E+00
  22   22   22     F    9   --   8.26056815E+01  9.67564875E+00  1.38236481E+00  7.76675295E+00
  23   23   23     F    9   --   7.07921425E+01  9.89300849E+00  3.78108289E-01  7.81151901E+00
  24   24   24     F    9   --   8.81032686E+01  9.74519355E+00  5.99211902E-01  7.75811503E+00
  25   25   25     Zr   40  --   1.10443182E+02  4.90225857E+01 -3.13973400E-01  1.03239116E+01
  26   26   26     Zr   40  --   7.07906581E+01  3.58251631E+01 -1.78443177E+00  9.30103132E+00
  27   27   27     Zr   40  --   6.17766282E+01  3.53778203E+01 -1.18718611E+00  9.03275713E+00
  28   28   28     Zr   40  --   7.99595100E+01  3.58617828E+01 -7.51962404E-01  9.38212413E+00
  29   29   29     Zr   40  --   9.09493087E+01  3.60799889E+01 -7.50582514E-01  9.82058926E+00
  30   30   30     Zr   40  --   1.13320365E+02  4.30832523E+01  1.16587516E+00  1.03256807E+01
  31   31   31     Zr   40  --   7.13880242E+01  3.56278102E+01 -1.09502948E+00  9.30615688E+00
  32   32   32     Zr   40  --   6.23270027E+01  3.59485163E+01 -6.02954207E+00  9.02856426E+00
  33   33   33     Zr   40  --   7.85495311E+01  3.56587694E+01 -7.67057196E-01  9.39765499E+00
  34   34   34     Zr   40  --   9.15002750E+01  3.60675111E+01  6.67562691E-01  9.79759438E+00
  35   35   35     Po   84  --   2.81552448E+02  8.69876818E+01  8.04372256E+00  1.86624110E+01
  36   36   36     Po   84  --   3.01594291E+02  8.03941366E+01 -4.11697316E+00  1.86900067E+01
  37   37   37     Po   84  --   2.93009990E+02  7.76235230E+01 -8.33890705E+00  1.86761176E+01
  38   38   38     Po   84  --   3.71074248E+02  8.00298932E+01 -1.30244045E+00  1.88412041E+01
  39   39   39     Po   84  --   2.92745512E+02  8.04541398E+01 -5.91651980E+00  1.86710380E+01
  40   40   40     Po   84  --   3.05017356E+02  7.74551280E+01  2.48863488E+00  1.87098997E+01
  41   41   41     Po   84  --   2.97295890E+02  8.99634993E+01  4.28911223E+00  1.86956648E+01
  42   42   42     Po   84  --   3.72205592E+02  7.87637137E+01  1.70128726E+00  1.88303553E+01
  43    --   --    ??   --  --   2.62281312E-01  8.05657637E-05  1.79321400E-01  8.26389480E-05
------------------------------------------------------------------------------------------------
  Sum                            5.59919473E+03  1.26513923E+03  7.80889242E-12  4.31999994E+02
```

The error bar is the root of the sum of the squares of the two changes in each element's mean. It covers the settings and the choice between these two functionals, and not the choice of how to divide space.

| Element | First run (e) | Lighter settings (e) | HSE06 (e) | ± |
| --- | --- | --- | --- | --- |
| Zr | +2.384 | +2.382 | +2.428 | 0.047 |
| Po | -0.711 | -0.705 | -0.722 | 0.018 |
| F | -0.756 | -0.757 | -0.771 | 0.014 |

Hirshfeld's rule divides space otherwise. It shares the density at each point among the atoms in proportion to their free, neutral densities, and usually gives smaller charges. Here it was applied to the smooth valence density of the first run.

```
* Integrated atomic properties
# Integrable properties 1 to 4
# Id   cp   ncp   Name  Z   mult     Volume            Pop             Lap          electrons
  1    1    1      F    9   --   6.23885134E+01  9.15778341E+00 -2.30743157E+00  7.20313802E+00
  2    2    2      F    9   --   5.81171300E+01  9.16441708E+00 -2.37851492E+00  7.18902067E+00
  3    3    3      F    9   --   7.16666428E+01  9.23267825E+00 -2.39119860E+00  7.20395737E+00
  4    4    4      F    9   --   6.48814306E+01  9.14452392E+00 -2.33617590E+00  7.20551332E+00
  5    5    5      F    9   --   6.34269368E+01  9.17582222E+00 -2.38419126E+00  7.20702175E+00
  6    6    6      F    9   --   6.52628815E+01  9.15684172E+00 -2.35198247E+00  7.19827878E+00
  7    7    7      F    9   --   6.72166867E+01  9.17966197E+00 -2.25097147E+00  7.21599679E+00
  8    8    8      F    9   --   5.63649784E+01  9.18280627E+00 -2.56159106E+00  7.19945318E+00
  9    9    9      F    9   --   6.72903782E+01  9.22214376E+00 -2.41669391E+00  7.19851481E+00
  10   10   10     F    9   --   5.65234736E+01  9.25690046E+00 -2.40452021E+00  7.20566421E+00
  11   11   11     F    9   --   5.01108462E+01  9.18097482E+00 -2.61398011E+00  7.18788458E+00
  12   12   12     F    9   --   6.12861549E+01  9.26576283E+00 -2.48671234E+00  7.19511425E+00
  13   13   13     F    9   --   6.45502941E+01  9.20259122E+00 -2.28080711E+00  7.20926582E+00
  14   14   14     F    9   --   5.74655965E+01  9.17377944E+00 -2.44090533E+00  7.18417153E+00
  15   15   15     F    9   --   7.18889027E+01  9.17642391E+00 -2.40083218E+00  7.19341729E+00
  16   16   16     F    9   --   5.94808844E+01  9.16366710E+00 -2.39753613E+00  7.18726066E+00
  17   17   17     F    9   --   6.27200733E+01  9.16719832E+00 -2.31448721E+00  7.21123852E+00
  18   18   18     F    9   --   4.95038767E+01  9.17590068E+00 -2.70168759E+00  7.18068497E+00
  19   19   19     F    9   --   6.62619068E+01  9.19843506E+00 -2.27082732E+00  7.21680549E+00
  20   20   20     F    9   --   6.05162980E+01  9.18550360E+00 -2.50627518E+00  7.19443160E+00
  21   21   21     F    9   --   6.83149329E+01  9.21873309E+00 -2.39649386E+00  7.19962271E+00
  22   22   22     F    9   --   5.73659449E+01  9.17702733E+00 -2.32646292E+00  7.22288812E+00
  23   23   23     F    9   --   4.90477417E+01  9.11530287E+00 -2.75369980E+00  7.17300951E+00
  24   24   24     F    9   --   5.84617921E+01  9.17011046E+00 -2.42229504E+00  7.18947683E+00
  25   25   25     Zr   40  --   2.02387588E+02  3.82232591E+01  2.37657028E+00  1.17990085E+01
  26   26   26     Zr   40  --   1.75796748E+02  3.80256942E+01  7.92196913E+00  1.13548479E+01
  27   27   27     Zr   40  --   1.78322187E+02  3.85242890E+01  9.23288122E+00  1.12351644E+01
  28   28   28     Zr   40  --   2.36287833E+02  3.78801497E+01  6.73262144E+00  1.13341208E+01
  29   29   29     Zr   40  --   1.77252240E+02  3.81344441E+01  4.96822386E+00  1.15901300E+01
  30   30   30     Zr   40  --   2.06022295E+02  3.82226905E+01  2.30483686E+00  1.17919790E+01
  31   31   31     Zr   40  --   1.76977569E+02  3.78236447E+01  7.90997979E+00  1.13543620E+01
  32   32   32     Zr   40  --   1.80815319E+02  3.80341317E+01  9.20755998E+00  1.12271996E+01
  33   33   33     Zr   40  --   2.31525438E+02  4.29939624E+01  6.69526822E+00  1.13415749E+01
  34   34   34     Zr   40  --   1.82146630E+02  3.81085547E+01  4.97805386E+00  1.15780226E+01
  35   35   35     Po   84  --   2.49054120E+02  7.78709251E+01 -3.48440888E-01  1.80856901E+01
  36   36   36     Po   84  --   2.68708245E+02  7.89321568E+01 -5.50744584E-01  1.80676572E+01
  37   37   37     Po   84  --   2.58323743E+02  7.89933077E+01 -5.58785817E-01  1.80746561E+01
  38   38   38     Po   84  --   3.10257785E+02  7.90788895E+01 -6.44621584E-01  1.80773687E+01
  39   39   39     Po   84  --   2.56553317E+02  7.99224758E+01 -3.00033189E-01  1.80942275E+01
  40   40   40     Po   84  --   2.67931168E+02  7.75741074E+01 -5.99781141E-01  1.80794992E+01
  41   41   41     Po   84  --   2.61437368E+02  8.12501590E+01 -5.78294656E-01  1.80749010E+01
  42   42   42     Po   84  --   3.09280840E+02  7.88830334E+01 -6.50989308E-01  1.80677626E+01
------------------------------------------------------------------------------------------------
  Sum                            5.59919473E+03  1.23892086E+03 -2.44872123E-10  4.32000003E+02
```

critic2 took 21.1 s, reading the grids included, with 16 threads (AMD EPYC).

| Element | Valence | Mean N | Hirshfeld charge (e) | Bader charge (e) |
| --- | --- | --- | --- | --- |
| Zr | 12 | 11.461 | +0.539 | +2.384 |
| Po | 18 | 18.078 | -0.078 | -0.711 |
| F | 7 | 7.199 | -0.199 | -0.756 |

The nominal charges are oxidation states that were assumed with the composition, and not calculated, so they need not be this structure's. Against them the mean Bader charges are Zr +2.38 for +4 (60%), Po -0.71 for -2 (36%) and F -0.76 for -1 (76%).

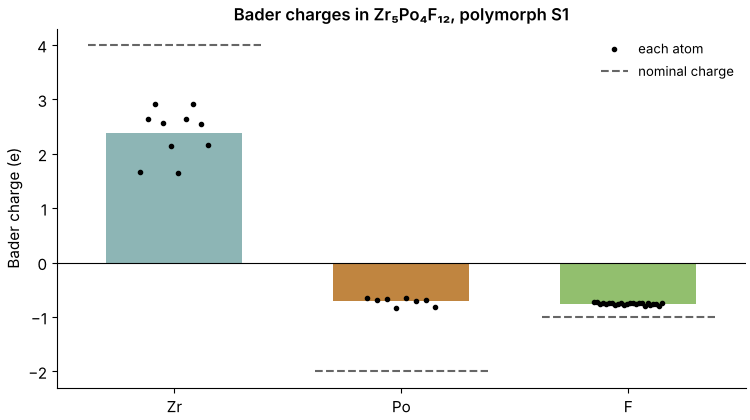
The Bader charge of each atom (dots) and each element's mean (bars), with the assumed nominal charges (dashed).

Neighbours are pairs with no third atom in the sphere that they span, and within 1.2 times either atom's nearest distance, with each distance scaled by the two covalent radii. A contact with under a fifth of the density of the densest one between the same elements is left out, as is one whose line dips twice. Along each pair's straight line the density of all electrons was interpolated, and its least value found. That lies close to the bond critical point of an unbent bond. It is low where closed shells touch, and higher where electrons are shared. Its place divides the distance into two radii.

| Pair | Distance (Å) | In the cell | Least density (e/Å³) | First radius (Å) | Second radius (Å) |
| --- | --- | --- | --- | --- | --- |
| Zr9–F15 | 1.977 | 1 | 0.789 | 1.05 | 0.93 |
| Zr4–F3 | 1.996 | 1 | 0.753 | 1.06 | 0.94 |
| Zr4–F5 | 2.031 | 1 | 0.667 | 1.08 | 0.95 |
| Zr3–F1 | 2.043 | 1 | 0.667 | 1.08 | 0.96 |
| Zr8–F13 | 2.044 | 1 | 0.667 | 1.06 | 0.98 |
| Zr9–F12 | 2.048 | 1 | 0.631 | 1.09 | 0.96 |
| Zr2–F14 | 2.061 | 1 | 0.611 | 1.09 | 0.97 |
| Zr3–F2 | 2.068 | 1 | 0.607 | 1.10 | 0.97 |
| Zr8–F16 | 2.069 | 1 | 0.602 | 1.10 | 0.97 |
| Zr3–F7 | 2.070 | 1 | 0.626 | 1.08 | 0.99 |
| Zr3–F10 | 2.074 | 1 | 0.590 | 1.10 | 0.97 |
| Zr7–F14 | 2.075 | 1 | 0.589 | 1.10 | 0.98 |
| Zr2–F24 | 2.077 | 1 | 0.587 | 1.10 | 0.98 |
| Zr10–F8 | 2.085 | 1 | 0.581 | 1.11 | 0.98 |
| Zr8–F22 | 2.086 | 1 | 0.580 | 1.11 | 0.98 |
| Zr7–F24 | 2.090 | 1 | 0.569 | 1.11 | 0.98 |
| Zr2–F10 | 2.092 | 1 | 0.564 | 1.11 | 0.98 |
| Zr3–F16 | 2.095 | 1 | 0.560 | 1.09 | 1.01 |
| Zr10–F20 | 2.097 | 1 | 0.564 | 1.11 | 0.99 |
| Zr8–F6 | 2.100 | 1 | 0.553 | 1.11 | 0.99 |
| Zr4–F4 | 2.101 | 1 | 0.553 | 1.09 | 1.01 |
| Zr2–F19 | 2.103 | 1 | 0.565 | 1.09 | 1.01 |
| Zr8–F2 | 2.103 | 1 | 0.554 | 1.09 | 1.01 |
| Zr9–F6 | 2.104 | 1 | 0.549 | 1.12 | 0.99 |
| Zr4–F21 | 2.105 | 1 | 0.556 | 1.12 | 0.99 |
| Zr5–F8 | 2.110 | 1 | 0.542 | 1.12 | 0.99 |
| Zr9–F21 | 2.111 | 1 | 0.548 | 1.12 | 0.99 |
| Zr8–F17 | 2.116 | 1 | 0.546 | 1.10 | 1.02 |
| Zr5–F20 | 2.117 | 1 | 0.535 | 1.12 | 0.99 |
| Zr4–F9 | 2.118 | 1 | 0.537 | 1.12 | 1.00 |
| Zr9–F9 | 2.122 | 1 | 0.533 | 1.12 | 1.00 |
| Zr3–F4 | 2.139 | 1 | 0.500 | 1.11 | 1.03 |
| Zr7–F12 | 2.139 | 1 | 0.494 | 1.13 | 1.01 |
| Zr7–F11 | 2.147 | 1 | 0.505 | 1.12 | 1.03 |
| Zr7–F17 | 2.150 | 1 | 0.491 | 1.12 | 1.03 |
| Zr3–F11 | 2.160 | 1 | 0.487 | 1.12 | 1.04 |
| Zr7–F22 | 2.194 | 1 | 0.432 | 1.14 | 1.05 |
| Zr5–F1 | 2.203 | 1 | 0.434 | 1.15 | 1.06 |
| Zr3–F18 | 2.207 | 1 | 0.426 | 1.15 | 1.06 |
| Zr8–F23 | 2.209 | 1 | 0.424 | 1.15 | 1.06 |
| Zr2–F18 | 2.210 | 1 | 0.416 | 1.15 | 1.06 |
| Zr2–F23 | 2.224 | 1 | 0.401 | 1.16 | 1.07 |
| Zr8–F19 | 2.238 | 1 | 0.400 | 1.16 | 1.07 |
| Zr2–F5 | 2.248 | 1 | 0.377 | 1.17 | 1.08 |
| Zr7–F7 | 2.261 | 1 | 0.373 | 1.18 | 1.09 |
| Zr10–F13 | 2.294 | 1 | 0.347 | 1.19 | 1.10 |
| Zr6–F15 | 2.319 | 1 | 0.312 | 1.21 | 1.11 |
| Zr10–F23 | 2.322 | 1 | 0.304 | 1.21 | 1.11 |
| Zr1–F3 | 2.323 | 1 | 0.310 | 1.21 | 1.12 |
| Zr5–F18 | 2.454 | 1 | 0.218 | 1.28 | 1.18 |
| Zr1–Po3 | 2.957 | 1 | 0.348 | 1.36 | 1.60 |
| Zr1–Po7 | 2.967 | 1 | 0.342 | 1.36 | 1.60 |
| Zr2–Po1 | 2.979 | 1 | 0.359 | 1.37 | 1.61 |
| Zr7–Po5 | 2.992 | 1 | 0.349 | 1.38 | 1.62 |
| Zr6–Po7 | 3.006 | 1 | 0.321 | 1.38 | 1.62 |
| Zr6–Po2 | 3.008 | 1 | 0.313 | 1.38 | 1.62 |
| Zr1–Po6 | 3.023 | 1 | 0.306 | 1.39 | 1.63 |
| Zr1–Po2 | 3.023 | 1 | 0.306 | 1.39 | 1.63 |
| Zr6–Po3 | 3.030 | 1 | 0.312 | 1.39 | 1.64 |
| Zr5–Po1 | 3.041 | 1 | 0.302 | 1.40 | 1.64 |
| Zr6–Po6 | 3.044 | 1 | 0.296 | 1.40 | 1.64 |
| Zr5–Po6 | 3.072 | 1 | 0.284 | 1.38 | 1.69 |
| Zr10–Po2 | 3.089 | 1 | 0.278 | 1.39 | 1.70 |
| Zr10–Po7 | 3.095 | 1 | 0.276 | 1.42 | 1.67 |
| Zr5–Po3 | 3.108 | 1 | 0.270 | 1.40 | 1.71 |
| Zr9–Po8 | 3.122 | 1 | 0.263 | 1.40 | 1.72 |
| Zr4–Po8 | 3.129 | 1 | 0.262 | 1.41 | 1.72 |
| Zr9–Po4 | 3.134 | 1 | 0.258 | 1.41 | 1.72 |
| Zr1–Po4 | 3.145 | 1 | 0.230 | 1.42 | 1.73 |
| Zr10–Po1 | 3.175 | 1 | 0.243 | 1.43 | 1.75 |
| Zr10–Po5 | 3.178 | 1 | 0.244 | 1.43 | 1.75 |
| Zr5–Po5 | 3.180 | 1 | 0.243 | 1.43 | 1.75 |
| Zr6–Po4 | 3.186 | 1 | 0.216 | 1.43 | 1.75 |
| Zr4–Po4 | 3.197 | 1 | 0.230 | 1.44 | 1.76 |
| Zr1–Po8 | 3.205 | 1 | 0.207 | 1.44 | 1.76 |
| Zr6–Po8 | 3.272 | 1 | 0.183 | 1.47 | 1.80 |
| Zr1–Zr6 | 3.839 | 1 | 0.099 | 1.92 | 1.92 |

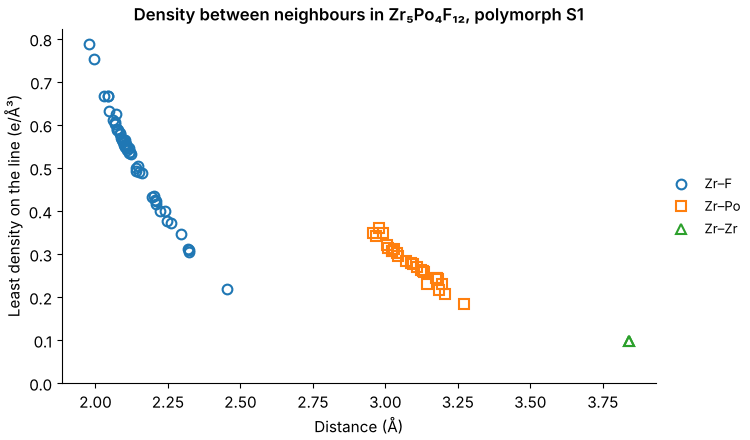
The least electron density on the straight line between each pair of neighbours, against their distance.

This is the density in e/Å³ along the densest contact of each pair of elements, against the share of the way from the first atom to the second.

| Share | Zr–F, 1.98 Å | Zr–Po, 2.98 Å | Zr–Zr, 3.84 Å |
| --- | --- | --- | --- |
| 0.15 | 45.3 | 7.53 | 4.06 |
| 0.20 | 11.7 | 3.9 | 1.66 |
| 0.25 | 5.85 | 2.06 | 0.577 |
| 0.30 | 3.92 | 1.03 | 0.227 |
| 0.35 | 2.57 | 0.578 | 0.13 |
| 0.40 | 1.63 | 0.408 | 0.105 |
| 0.45 | 1.07 | 0.361 | 0.0996 |
| 0.50 | 0.822 | 0.372 | 0.0988 |
| 0.55 | 0.81 | 0.426 | 0.0997 |
| 0.60 | 1.02 | 0.534 | 0.106 |
| 0.65 | 1.49 | 0.744 | 0.132 |
| 0.70 | 2.35 | 1.24 | 0.231 |
| 0.75 | 3.81 | 2.71 | 0.585 |
| 0.80 | 6.21 | 7.48 | 1.68 |
| 0.85 | 9.61 | 20.5 | 4.08 |

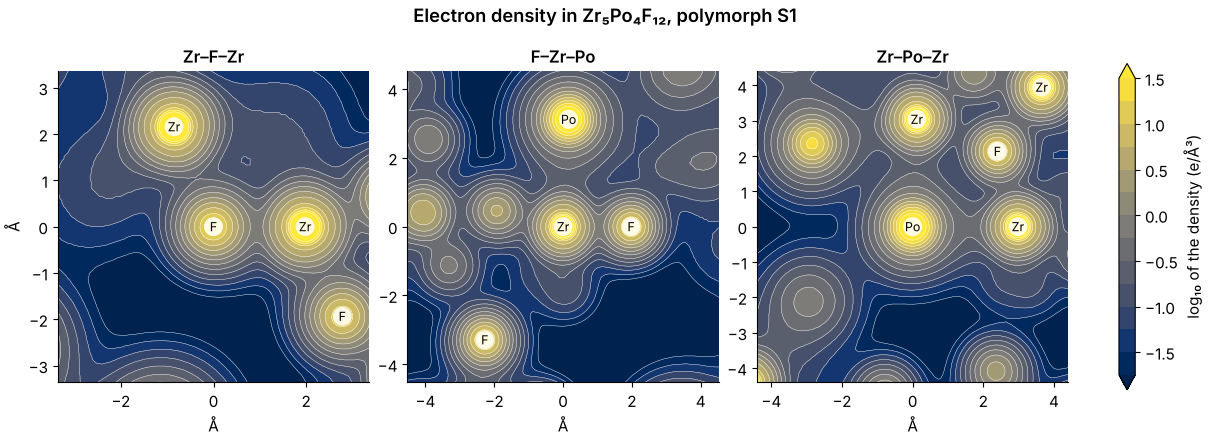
The density of all electrons in planes through Zr–F–Zr, F–Zr–Po and Zr–Po–Zr, with contours a quarter of a decade apart. Atoms within 0.35 Å of a plane are labelled.

The electron localisation function, ELF, is near 1 where electrons pair, 0.5 in a uniform gas, and near 0 between closed shells. It was found from the smooth valence orbitals on a grid of 48×48×90 points, so it is only qualitative near a nucleus, and means nothing inside the cores. These are its values along the same lines.

| Share | Zr–F | Zr–Po | Zr–Zr |
| --- | --- | --- | --- |
| 0.25 | 0.86 | 0.81 | 0.31 |
| 0.30 | 0.87 | 0.63 | 0.08 |
| 0.35 | 0.83 | 0.43 | 0.05 |
| 0.40 | 0.64 | 0.41 | 0.09 |
| 0.45 | 0.36 | 0.56 | 0.16 |
| 0.50 | 0.20 | 0.71 | 0.20 |
| 0.55 | 0.25 | 0.71 | 0.16 |
| 0.60 | 0.47 | 0.61 | 0.10 |
| 0.65 | 0.70 | 0.55 | 0.05 |
| 0.70 | 0.81 | 0.52 | 0.08 |
| 0.75 | 0.81 | 0.37 | 0.33 |

| Pair | Mean ELF where the density is least |
| --- | --- |
| Zr–F | 0.14 |
| Zr–Po | 0.47 |
| Zr–Zr | 0.20 |

Its maxima above 0.6 that lie over 0.45 Å from every nucleus mark bonding pairs, lone pairs, or the closed outer shell of an anion or a cation. One this close to a heavy atom can lie inside its core. In a void with almost no density the function is unreliable. Those over 0.5 Å beyond the nearest atom's covalent radius aren't listed. This is the highest beside each site.

| Nearest site | ELF | Fractional position | Distance (Å) | Next nearest | Its distance (Å) |
| --- | --- | --- | --- | --- | --- |
| Zr7 | 0.90 | 0.500 0.917 0.722 | 0.58 | F22 | 1.64 |
| Zr2 | 0.89 | 0.646 0.521 0.767 | 0.60 | F23 | 1.63 |
| Zr5 | 0.89 | 0.938 0.354 0.933 | 0.61 | F1 | 1.78 |
| Zr4 | 0.89 | 0.208 0.250 0.467 | 0.63 | F3 | 1.89 |
| Zr6 | 0.89 | 0.125 0.688 0.267 | 0.64 | F15 | 1.84 |
| Zr8 | 0.89 | 0.979 0.750 0.689 | 0.58 | F6 | 1.60 |
| Zr10 | 0.89 | 0.958 0.854 0.933 | 0.65 | F13 | 1.71 |
| Zr1 | 0.89 | 0.125 0.271 0.267 | 0.65 | F3 | 1.86 |
| Zr9 | 0.89 | 0.208 0.812 0.522 | 0.61 | F12 | 1.50 |
| Zr3 | 0.89 | 0.958 0.312 0.756 | 0.59 | F18 | 1.62 |
| Po4 | 0.87 | 0.604 0.188 0.356 | 1.79 | F3 | 3.09 |
| F13 | 0.86 | 0.188 0.958 0.878 | 0.56 | Zr8 | 2.37 |
| F21 | 0.86 | 0.000 0.500 0.500 | 0.57 | F6 | 2.16 |
| F8 | 0.86 | 0.104 0.167 0.989 | 0.56 | Zr5 | 2.26 |
| F19 | 0.86 | 0.729 0.542 0.633 | 0.56 | F17 | 2.27 |
| F7 | 0.86 | 0.750 0.125 0.622 | 0.54 | Zr3 | 2.31 |
| F9 | 0.86 | 0.042 0.021 0.533 | 0.58 | Zr4 | 2.32 |
| F11 | 0.86 | 0.896 0.104 0.844 | 0.57 | F8 | 2.07 |
| F16 | 0.86 | 0.167 0.604 0.767 | 0.58 | F22 | 2.17 |
| F24 | 0.86 | 0.417 0.646 0.722 | 0.53 | F10 | 2.20 |
| F14 | 0.86 | 0.417 0.146 0.722 | 0.55 | F22 | 2.17 |
| F2 | 0.86 | 0.146 0.083 0.700 | 0.51 | F10 | 2.22 |
| F17 | 0.86 | 0.708 0.771 0.644 | 0.56 | F19 | 2.13 |
| F1 | 0.85 | 0.188 0.417 0.889 | 0.52 | Zr3 | 2.26 |
| F20 | 0.85 | 0.104 0.646 0.944 | 0.57 | Zr10 | 2.38 |
| F15 | 0.85 | 0.938 0.750 0.344 | 0.54 | Zr9 | 2.30 |
| F3 | 0.85 | 0.979 0.125 0.356 | 0.55 | Zr4 | 2.22 |
| F6 | 0.85 | 0.958 0.688 0.567 | 0.54 | F21 | 2.22 |
| F4 | 0.85 | 0.979 0.312 0.578 | 0.54 | Zr4 | 2.20 |
| F5 | 0.85 | 0.458 0.354 0.589 | 0.53 | Zr4 | 2.27 |
| F18 | 0.85 | 0.875 0.438 0.833 | 0.54 | F20 | 2.18 |
| F12 | 0.85 | 0.458 0.875 0.578 | 0.52 | Zr7 | 2.17 |
| F22 | 0.85 | 0.292 0.812 0.756 | 0.57 | F16 | 2.07 |
| F23 | 0.85 | 0.854 0.729 0.856 | 0.56 | Zr10 | 1.79 |
| F10 | 0.85 | 0.312 0.438 0.778 | 0.53 | Zr2 | 2.16 |
| Po8 | 0.76 | 0.625 0.667 0.422 | 1.59 | F15 | 3.17 |
| Po5 | 0.75 | 0.750 0.167 0.956 | 1.47 | Zr5 | 1.71 |
| Po1 | 0.74 | 0.750 0.667 0.967 | 1.45 | Zr10 | 1.73 |
| Po6 | 0.73 | 0.708 0.354 0.222 | 1.49 | F15 | 3.18 |
| Po7 | 0.73 | 0.167 0.938 0.044 | 1.43 | Zr10 | 1.71 |
| Po3 | 0.73 | 0.146 0.438 0.056 | 1.43 | Zr5 | 1.68 |
| Po2 | 0.73 | 0.708 0.854 0.222 | 1.46 | F15 | 3.12 |

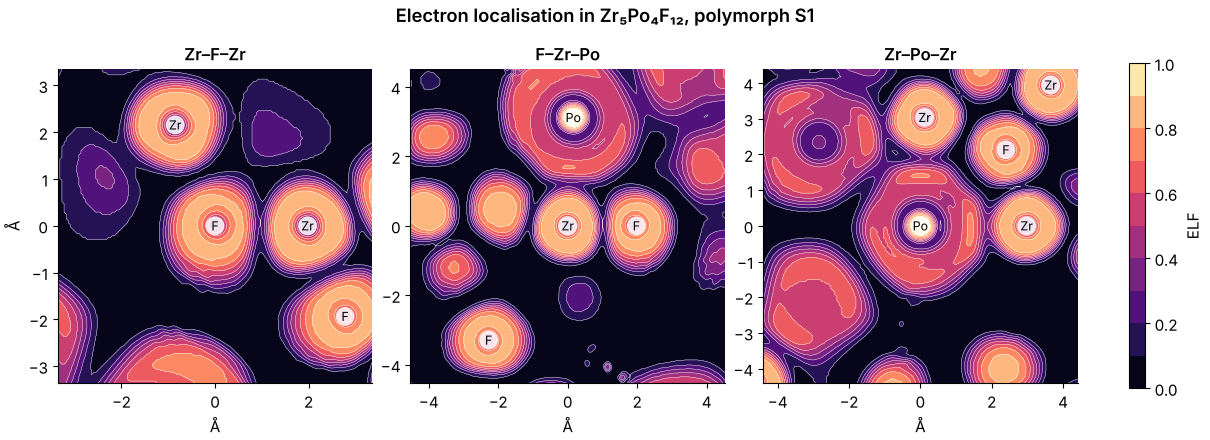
The electron localisation function of the valence electrons in planes through Zr–F–Zr, F–Zr–Po and Zr–Po–Zr. Atoms within 0.35 Å of a plane are labelled, and values inside their cores mean nothing. Any specks or ragged edges where the density is low are numerical noise.

VASP averages an electron's electrostatic energy in the smooth density over a small sphere round each nucleus. Between atoms of one element, a lower energy tends to bind the core electrons more tightly. It isn't a core level, which also feels exchange and correlation, and the true shape of the atom's own shells inside its sphere. So calculated core levels can split by more or less. These are VASP's values in eV, with the atoms in order of atomic number.

```
 average (electrostatic) potential at core
       1-120.2201       2-120.7728       3-120.5170       4-120.6695       5-120.6527
       6-120.8809       7-120.2115       8-120.2815       9-120.9110      10-120.4526
      11-120.6469      12-121.0533      13-120.1339      14-120.9554      15-120.7926
      16-120.8944      17-120.3128      18-120.8595      19-120.2064      20-120.4412
      21-120.9366      22-119.9797      23-121.1664      24-120.8504      25-110.9935
      26-112.9019      27-113.3319      28-113.0118      29-111.9045      30-111.1485
      31-112.9518      32-113.4751      33-113.0568      34-111.9881      35 -63.6443
      36 -63.8026      37 -63.7436      38 -64.1431      39 -63.5456      40 -63.7695
      41 -63.7573      42 -64.2365
```

| Site | Energy at the core (eV) | Below the element's mean (eV) | Madelung potential of the Bader charges (V) | Of the nominal charges (V) |
| --- | --- | --- | --- | --- |
| Zr1 | -110.993 | -1.48 | -11.13 | -28.75 |
| Zr2 | -112.902 | +0.43 | -23.05 | -30.93 |
| Zr3 | -113.332 | +0.86 | -26.40 | -32.09 |
| Zr4 | -113.012 | +0.54 | -21.87 | -29.16 |
| Zr5 | -111.904 | -0.57 | -16.72 | -31.77 |
| Zr6 | -111.148 | -1.33 | -10.61 | -27.85 |
| Zr7 | -112.952 | +0.48 | -23.02 | -30.74 |
| Zr8 | -113.475 | +1.00 | -26.40 | -31.99 |
| Zr9 | -113.057 | +0.58 | -21.61 | -29.05 |
| Zr10 | -111.988 | -0.49 | -16.81 | -31.47 |
| Po1 | -63.644 | -0.19 | +4.78 | +10.05 |
| Po2 | -63.803 | -0.03 | +5.24 | +11.24 |
| Po3 | -63.744 | -0.09 | +4.67 | +10.30 |
| Po4 | -64.143 | +0.31 | +6.69 | +16.74 |
| Po5 | -63.546 | -0.28 | +4.56 | +10.23 |
| Po6 | -63.770 | -0.06 | +5.34 | +11.11 |
| Po7 | -63.757 | -0.07 | +4.88 | +10.50 |
| Po8 | -64.237 | +0.41 | +6.70 | +16.63 |
| F1 | -120.220 | -0.40 | +8.79 | +13.82 |
| F2 | -120.773 | +0.16 | +10.05 | +17.87 |
| F3 | -120.517 | -0.10 | +10.40 | +17.55 |
| F4 | -120.669 | +0.05 | +9.45 | +18.08 |
| F5 | -120.653 | +0.04 | +10.00 | +18.76 |
| F6 | -120.881 | +0.26 | +9.50 | +18.14 |
| F7 | -120.212 | -0.41 | +9.44 | +17.66 |
| F8 | -120.281 | -0.34 | +10.81 | +15.57 |
| F9 | -120.911 | +0.29 | +10.34 | +19.21 |
| F10 | -120.453 | -0.16 | +9.81 | +16.24 |
| F11 | -120.647 | +0.03 | +12.25 | +20.26 |
| F12 | -121.053 | +0.44 | +10.54 | +19.39 |
| F13 | -120.134 | -0.48 | +8.86 | +14.13 |
| F14 | -120.955 | +0.34 | +10.64 | +18.79 |
| F15 | -120.793 | +0.18 | +10.59 | +17.80 |
| F16 | -120.894 | +0.28 | +10.36 | +17.75 |
| F17 | -120.313 | -0.30 | +9.90 | +18.32 |
| F18 | -120.859 | +0.24 | +12.71 | +21.06 |
| F19 | -120.206 | -0.41 | +9.50 | +17.87 |
| F20 | -120.441 | -0.18 | +10.97 | +16.79 |
| F21 | -120.937 | +0.32 | +10.53 | +19.11 |
| F22 | -119.980 | -0.64 | +9.22 | +15.63 |
| F23 | -121.166 | +0.55 | +13.23 | +21.66 |
| F24 | -120.850 | +0.23 | +10.61 | +18.87 |

The Madelung potentials are Ewald sums over point charges at the other nuclei. A higher one binds electrons more tightly, but it leaves out the atom's own charge and the shapes of its neighbours, so it need not follow small shifts. Their energy, E = ½ Σ qV, is -8.50 eV per atom with the Bader charges and -21.89 with the nominal ones.

## Thermal expansion and heat capacity of polymorph S1

The potential here is PET-MAD (pet-mad-s v1.6.0), an open one that learned r²SCAN and covers these elements. It has no spin–orbit coupling, and no bar covers that. Po is given a mass of 208.98, and the heat and damage of radioactive decay are left out.

A harmonic crystal doesn't expand. A real one does because its frequencies change with strain, so that straining it can lower the phonons' free energy at the cost of some elastic energy. Two routes are taken. The first expands to first order about the static structure, which gives every direction. The second finds the least of the free energy over several volumes, which also gives the bulk modulus against temperature, but it keeps the static shape of the cell at each volume. Neither includes the change of frequency that the phonons' own amplitudes bring.

### Polymorph S1

The structure (P1, 42 atoms) was taken from DFT and relaxed again in PET-MAD, since phonons need a structure at rest in the forces that are used. Its volume went from 19.755 to 19.938 Å³ per atom, a change of 0.9%, and the furthest that an atom moved within the cell was 0.224 Å. The conventional cell is then a = 7.808, b = 7.875 and c = 14.845 Å, with α = 96.6°, β = 101.8° and γ = 107.4°.

The force constants come from moving each of the 42 atoms of the primitive cell by ±0.02 Å along three axes, in a supercell of 252 atoms whose shortest repeat is 18.1 Å. On a mesh of 10×10×4 wave vectors, which avoids Γ, the frequencies reach 18.13 THz and average 7.13 THz. As interpolated, the lowest is imaginary, at 0.25i THz, and the 0.02% of the modes that are imaginary or under 0.1 THz are left out of every sum.

The softest interpolated modes were calculated again in supercells that hold their wave vectors, which are given in the conventional cell's reciprocal axes.

| q | Atoms in the supercell | Lowest mode as interpolated (THz) | Calculated directly (THz) |
| --- | --- | --- | --- |
| (1/2, 1/2, 0) | 84 | 0.31i | 0.24i |

The mesh's modes are spread as follows, per atom of the crystal. Each mode is divided among the elements by their shares of its kinetic energy.

| Frequency (THz) | All | F | Zr | Po |
| --- | --- | --- | --- | --- |
| 0.00 to 0.60 | 0.0235 | 0.0018 | 0.0062 | 0.0154 |
| 0.60 to 1.21 | 0.0588 | 0.0050 | 0.0135 | 0.0403 |
| 1.21 to 1.81 | 0.1412 | 0.0143 | 0.0255 | 0.1014 |
| 1.81 to 2.42 | 0.2332 | 0.0248 | 0.0295 | 0.1790 |
| 2.42 to 3.02 | 0.1804 | 0.0325 | 0.0271 | 0.1207 |
| 3.02 to 3.63 | 0.1675 | 0.0571 | 0.0569 | 0.0535 |
| 3.63 to 4.23 | 0.1563 | 0.0704 | 0.0681 | 0.0179 |
| 4.23 to 4.84 | 0.1740 | 0.0782 | 0.0805 | 0.0154 |
| 4.84 to 5.44 | 0.1652 | 0.0814 | 0.0721 | 0.0117 |
| 5.44 to 6.04 | 0.1764 | 0.0945 | 0.0726 | 0.0093 |
| 6.04 to 6.65 | 0.1386 | 0.0937 | 0.0422 | 0.0027 |
| 6.65 to 7.25 | 0.1070 | 0.0795 | 0.0264 | 0.0011 |
| 7.25 to 7.86 | 0.1236 | 0.0921 | 0.0303 | 0.0012 |
| 7.86 to 8.46 | 0.1079 | 0.0840 | 0.0233 | 0.0005 |
| 8.46 to 9.07 | 0.0699 | 0.0572 | 0.0125 | 0.0002 |
| 9.07 to 9.67 | 0.1040 | 0.0868 | 0.0170 | 0.0002 |
| 9.67 to 10.28 | 0.0817 | 0.0637 | 0.0178 | 0.0002 |
| 10.28 to 10.88 | 0.0812 | 0.0665 | 0.0146 | 0.0001 |
| 10.88 to 11.49 | 0.0894 | 0.0732 | 0.0161 | 0.0001 |
| 11.49 to 12.09 | 0.0925 | 0.0809 | 0.0115 | 0.0000 |
| 12.09 to 12.69 | 0.0920 | 0.0808 | 0.0112 | 0.0000 |
| 12.69 to 13.30 | 0.1018 | 0.0926 | 0.0092 | 0.0001 |
| 13.30 to 13.90 | 0.0764 | 0.0703 | 0.0060 | 0.0000 |
| 13.90 to 14.51 | 0.0717 | 0.0650 | 0.0066 | 0.0000 |
| 14.51 to 15.11 | 0.0431 | 0.0393 | 0.0038 | 0.0000 |
| 15.11 to 15.72 | 0.0094 | 0.0088 | 0.0006 | 0.0000 |
| 15.72 to 16.32 | 0.0324 | 0.0279 | 0.0044 | 0.0000 |
| 16.32 to 16.93 | 0.0518 | 0.0457 | 0.0061 | 0.0000 |
| 16.93 to 17.53 | 0.0248 | 0.0235 | 0.0013 | 0.0000 |
| 17.53 to 18.13 | 0.0238 | 0.0227 | 0.0011 | 0.0000 |

#### Heat capacity and entropy

With x = hν/kT, a mode adds k·x²eˣ/(eˣ − 1)² to the heat capacity, k[x/(eˣ − 1) − ln(1 − e⁻ˣ)] to the entropy, and hν/2 + kT ln(1 − e⁻ˣ) to the free energy. These are averaged over the mesh, and given per atom. The mean square frequency is 70.02 THz², which corresponds to a Debye temperature of (h/k)·√(5⟨ν²⟩/3) = 518 K.

| T (K) | Free energy (meV) | Energy (meV) | Entropy (k) | Cv (k) | Cv (J/(g K)) |
| --- | --- | --- | --- | --- | --- |
| 0 | 44.21 | 44.21 | 0.0000 | 0.0000 | 0.0000 |
| 30 | 44.06 | 44.52 | 0.1777 | 0.3496 | 0.0402 |
| 40 | 43.85 | 44.90 | 0.3043 | 0.5395 | 0.0620 |
| 50 | 43.53 | 45.45 | 0.4447 | 0.7237 | 0.0831 |
| 75 | 42.17 | 47.46 | 0.8186 | 1.1362 | 0.1305 |
| 100 | 40.00 | 50.29 | 1.1937 | 1.4771 | 0.1697 |
| 125 | 37.04 | 53.78 | 1.5543 | 1.7545 | 0.2015 |
| 150 | 33.32 | 57.81 | 1.8946 | 1.9768 | 0.2271 |
| 200 | 23.80 | 67.06 | 2.5101 | 2.2934 | 0.2634 |
| 250 | 11.81 | 77.41 | 3.0450 | 2.4935 | 0.2864 |
| 300 | −2.34 | 88.45 | 3.5120 | 2.6234 | 0.3013 |
| 350 | −18.38 | 99.95 | 3.9233 | 2.7109 | 0.3114 |
| 400 | −36.08 | 111.77 | 4.2896 | 2.7719 | 0.3184 |
| 450 | −55.29 | 123.82 | 4.6187 | 2.8159 | 0.3235 |
| 500 | −75.84 | 136.02 | 4.9172 | 2.8485 | 0.3272 |
| 600 | −120.53 | 160.77 | 5.4407 | 2.8924 | 0.3323 |
| 700 | −169.39 | 185.83 | 5.8888 | 2.9198 | 0.3354 |
| 800 | −221.86 | 211.07 | 6.2800 | 2.9380 | 0.3375 |
| 900 | −277.50 | 236.45 | 6.6268 | 2.9506 | 0.3389 |
| 1000 | −335.97 | 261.91 | 6.9381 | 2.9597 | 0.3400 |

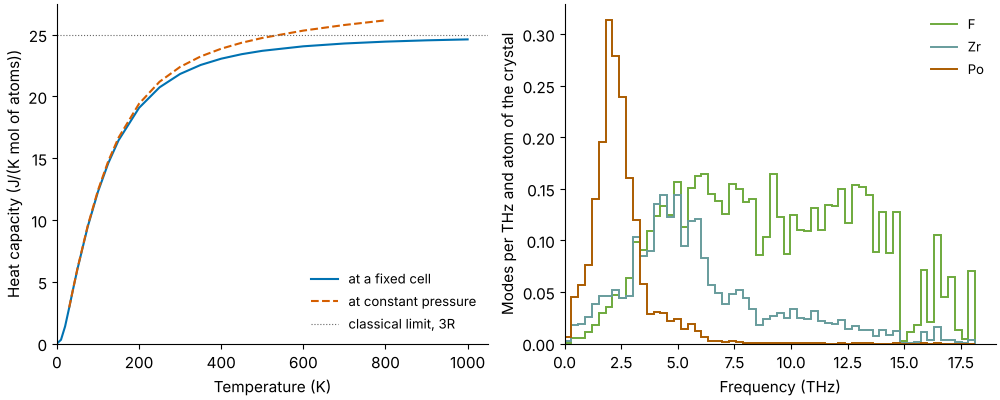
The lattice's heat capacity in S1 (left), and the density of the phonons from which it comes, divided among the elements by their shares of each mode's kinetic energy (right). The curve at constant pressure ends before the strain from warming passes 1.7% in the mean or 3% in one direction.

#### Stiffness

The cell was strained by ±0.6% in each of the six Voigt directions, with shears as engineering strains, and its atoms were relaxed each time. x, y and z are the Cartesian axes in which the conventional cell's unit vectors are a = (1.000, −0.002, 0.003), b = (−0.297, 0.955, 0.000), c = (−0.208, −0.185, 0.960). Stresses are in GPa, and positive in tension.

| Strain | xx | yy | zz | yz | xz | xy | Energy (meV/atom) | Largest shift (Å) |
| --- | --- | --- | --- | --- | --- | --- | --- | --- |
| +xx | 0.444 | 0.063 | 0.150 | −0.005 | −0.016 | 0.078 | 0.167 | 0.023 |
| −xx | −0.465 | −0.084 | −0.153 | 0.006 | 0.017 | −0.079 | 0.172 | 0.022 |
| +yy | 0.073 | 0.649 | 0.067 | 0.006 | −0.036 | −0.128 | 0.243 | 0.043 |
| −yy | −0.077 | −0.683 | −0.070 | 0.000 | 0.043 | 0.133 | 0.253 | 0.042 |
| +zz | 0.146 | 0.055 | 0.539 | −0.003 | −0.012 | 0.035 | 0.203 | 0.020 |
| −zz | −0.156 | −0.080 | −0.571 | 0.004 | 0.018 | −0.029 | 0.211 | 0.018 |
| +yz | −0.007 | −0.001 | −0.004 | 0.155 | −0.030 | 0.002 | 0.057 | 0.009 |
| −yz | 0.005 | −0.004 | 0.002 | −0.155 | 0.029 | −0.001 | 0.058 | 0.009 |
| +xz | −0.018 | −0.048 | −0.013 | −0.030 | 0.090 | 0.009 | 0.034 | 0.024 |
| −xz | 0.016 | 0.032 | 0.016 | 0.028 | −0.098 | −0.005 | 0.036 | 0.021 |
| +xy | 0.079 | −0.131 | 0.034 | 0.002 | 0.009 | 0.141 | 0.053 | 0.017 |
| −xy | −0.076 | 0.129 | −0.030 | −0.001 | −0.005 | −0.142 | 0.053 | 0.017 |

Each column of the stiffness is the difference between two such stresses over 0.012. So C₁₁ = (0.444 − (−0.465))/0.012 = 75.8 GPa. Making the matrix symmetric and giving it the relaxed structure's symmetry changes no entry by more than 0.2 GPa.

| C (GPa) | xx | yy | zz | yz | xz | xy |
| --- | --- | --- | --- | --- | --- | --- |
| xx | 75.8 | 12.4 | 25.3 | −0.9 | −2.8 | 13.0 |
| yy | 12.4 | 111.0 | 11.4 | 0.4 | −6.6 | −21.7 |
| zz | 25.3 | 11.4 | 92.4 | −0.5 | −2.4 | 5.3 |
| yz | −0.9 | 0.4 | −0.5 | 25.8 | −4.9 | 0.2 |
| xz | −2.8 | −6.6 | −2.4 | −4.9 | 15.7 | 1.2 |
| xy | 13.0 | −21.7 | 5.3 | 0.2 | 1.2 | 23.6 |

Its least eigenvalue is 13.1 GPa, so it resists every strain. Its inverse is the compliance S, and one over the sum of S's upper left nine entries is the static bulk modulus under even pressure, 40.4 GPa.

#### Grüneisen parameters

The force constants were calculated again in each of the twelve strained cells. A mode with eigenvector e and angular frequency ω then has γᵢ = −⟨e|∂D/∂εᵢ|e⟩/(2ω²) = −∂ln ω/∂εᵢ, where D is the dynamical matrix, and its volume parameter is the mean of γ along x, y and z. The optical modes at Γ are these. Modes within 0.005 THz share their mean. No separate long-range electric term is added to the phonons, so the splitting of longitudinal from transverse optical modes is missing at Γ and rough near it.

| Mode | THz | Mostly | γ xx | γ yy | γ zz | γ volume |
| --- | --- | --- | --- | --- | --- | --- |
| 4 | 1.13 | Po 56% | 0.24 | 3.17 | 0.25 | 1.22 |
| 5 | 1.19 | Po 65% | 2.75 | 3.87 | 3.29 | 3.30 |
| 6 | 1.28 | Po 56% | 3.05 | 6.30 | 2.96 | 4.10 |
| 7 | 1.41 | Po 72% | 3.53 | 0.34 | 3.45 | 2.44 |
| 8 | 1.49 | Po 62% | 1.39 | 2.42 | 2.39 | 2.07 |
| 9 | 1.74 | Po 81% | 2.08 | 0.78 | 3.97 | 2.28 |
| 10 | 1.79 | Po 71% | 2.76 | 2.21 | 3.50 | 2.83 |
| 11 | 1.81 | Po 86% | 0.61 | 1.84 | 2.58 | 1.68 |
| 12 | 1.86 | Po 63% | −0.58 | 2.68 | −0.43 | 0.56 |
| 13 | 1.93 | Po 69% | 0.17 | 1.04 | 1.49 | 0.90 |
| 14 | 1.96 | Po 70% | 0.42 | 1.44 | 0.10 | 0.65 |
| 15 | 2.03 | Po 88% | 0.58 | 0.88 | 2.16 | 1.21 |
| 16 | 2.08 | Po 75% | 0.58 | 1.39 | 0.79 | 0.92 |
| 17 | 2.18 | Po 52% | 0.63 | 2.55 | 1.45 | 1.55 |
| 18 | 2.20 | Po 83% | 0.43 | 0.42 | 1.09 | 0.64 |
| 19 | 2.26 | Po 83% | 0.92 | 0.72 | 2.07 | 1.23 |
| 20 | 2.42 | Po 87% | 0.46 | 1.79 | 1.33 | 1.19 |
| 21 | 2.51 | Po 84% | 0.69 | 2.10 | 0.85 | 1.21 |
| 22 | 2.53 | Po 80% | −0.24 | 0.47 | 1.99 | 0.74 |
| 23 | 2.56 | Po 85% | 0.66 | 0.58 | 0.46 | 0.57 |
| 24 | 2.61 | Po 62% | 0.68 | −0.87 | 0.57 | 0.13 |
| 25 | 2.74 | Po 51% | −0.13 | −0.48 | 0.22 | −0.13 |
| 26 | 2.89 | Po 80% | 1.52 | 1.68 | 2.32 | 1.84 |
| 27 | 2.99 | Zr 50% | 1.10 | 1.58 | −0.26 | 0.81 |
| 28 | 3.05 | Po 68% | 0.11 | 0.64 | 0.73 | 0.49 |
| 29 | 3.09 | F 40% | 0.37 | 0.12 | 0.44 | 0.31 |
| 30 | 3.14 | Zr 38% | 1.21 | 1.45 | 1.05 | 1.24 |
| 31 | 3.19 | F 37% | −0.05 | 0.88 | 0.98 | 0.61 |
| 32 | 3.24 | Po 37% | 0.65 | 0.21 | 1.59 | 0.82 |
| 33 | 3.36 | Po 58% | 0.11 | −1.13 | 0.65 | −0.12 |
| 34 | 3.52 | Zr 43% | 0.07 | 1.24 | 0.68 | 0.66 |
| 35 | 3.58 | F 61% | 0.39 | −1.17 | 0.84 | 0.02 |
| 36 | 3.73 | F 54% | 1.20 | 1.27 | 1.33 | 1.27 |
| 37 | 3.87 | F 60% | 0.07 | −0.05 | 1.17 | 0.40 |
| 38 | 3.93 | Zr 49% | 0.91 | 0.32 | 0.62 | 0.62 |
| 39 | 4.00 | Zr 52% | −1.31 | 0.87 | 0.60 | 0.06 |
| 40 | 4.09 | F 55% | 1.93 | 1.13 | 0.33 | 1.13 |
| 41 | 4.14 | Zr 63% | 0.42 | −0.05 | 0.53 | 0.30 |
| 42 | 4.20 | Zr 68% | 0.80 | 0.39 | 0.89 | 0.69 |
| 43 | 4.35 | F 67% | −0.37 | −0.63 | 0.39 | −0.20 |
| 44 | 4.42 | Zr 60% | 0.97 | 0.98 | 2.42 | 1.46 |
| 45 | 4.53 | Zr 55% | 1.28 | −0.59 | 0.32 | 0.34 |
| 46 | 4.68 | F 60% | 0.05 | −0.13 | 0.86 | 0.26 |
| 47 | 4.75 | F 61% | −0.67 | 0.59 | 0.13 | 0.02 |
| 48 | 4.82 | Zr 64% | −0.18 | 1.14 | 0.83 | 0.60 |
| 49 | 4.84 | Zr 60% | 0.23 | 0.81 | 0.93 | 0.66 |
| 50 | 4.94 | F 62% | 0.02 | 1.04 | −0.19 | 0.29 |
| 51 | 4.98 | F 51% | 0.20 | 0.75 | −0.05 | 0.30 |
| 52 | 5.05 | F 60% | 0.23 | 0.98 | −0.10 | 0.37 |
| 53 | 5.27 | F 62% | 0.10 | −0.01 | 0.62 | 0.24 |
| 54 | 5.36 | F 60% | 0.82 | 0.25 | 0.81 | 0.63 |
| 55 | 5.41 | F 60% | 0.27 | 0.11 | 1.05 | 0.48 |
| 56 | 5.59 | F 58% | 0.90 | 0.65 | 0.66 | 0.74 |
| 57 | 5.63 | F 66% | 0.47 | 0.42 | 1.56 | 0.82 |
| 58 | 5.70 | Zr 46% | 1.03 | 0.76 | 0.57 | 0.78 |
| 59 | 5.79 | F 49% | 0.48 | 0.70 | 0.17 | 0.45 |
| 60 | 5.86 | F 65% | 1.16 | 0.74 | 0.72 | 0.87 |
| 61 | 5.92 | F 67% | −0.05 | 0.64 | 0.87 | 0.49 |
| 62 | 5.96 | Zr 52% | 0.29 | 0.19 | 0.26 | 0.24 |
| 63 | 6.02 | F 55% | 0.14 | 0.66 | 0.39 | 0.40 |
| 64 | 6.17 | F 60% | 0.50 | 0.22 | 1.22 | 0.65 |
| 65 | 6.26 | F 60% | 1.72 | 0.55 | 0.17 | 0.81 |
| 66 | 6.32 | F 60% | 0.68 | −0.34 | 0.96 | 0.43 |
| 67 | 6.43 | F 73% | 0.44 | 0.14 | 0.87 | 0.48 |
| 68 | 6.60 | F 78% | −1.30 | 2.35 | −1.38 | −0.11 |
| 69 | 6.75 | F 60% | −0.25 | 0.44 | 0.44 | 0.21 |
| 70 | 6.82 | F 84% | 0.53 | 1.72 | 0.43 | 0.89 |
| 71 | 7.04 | F 80% | 0.31 | 1.12 | 0.32 | 0.59 |
| 72 | 7.20 | F 82% | 1.44 | 0.71 | 1.44 | 1.20 |
| 73 | 7.25 | F 80% | 1.38 | −0.14 | 3.03 | 1.42 |
| 74 | 7.37 | F 84% | 0.79 | 1.35 | 0.89 | 1.01 |
| 75 | 7.45 | F 75% | 0.53 | 1.05 | 0.55 | 0.71 |
| 76 | 7.59 | F 68% | 1.07 | 0.37 | 1.05 | 0.83 |
| 77 | 7.68 | F 68% | 0.87 | 0.76 | 0.68 | 0.77 |
| 78 | 7.85 | F 86% | 1.11 | 1.73 | 0.66 | 1.17 |
| 79 | 8.03 | F 73% | 1.28 | 1.61 | 0.43 | 1.11 |
| 80 | 8.14 | F 70% | 1.49 | 0.95 | 0.55 | 1.00 |
| 81 | 8.19 | F 76% | 1.21 | 1.42 | 0.45 | 1.03 |
| 82 | 8.35 | F 79% | 0.98 | 0.40 | 2.26 | 1.21 |
| 83 | 8.52 | F 81% | 1.21 | 0.78 | 1.18 | 1.06 |
| 84 | 8.74 | F 80% | 0.72 | 1.37 | 0.28 | 0.79 |
| 85 | 8.79 | F 84% | 1.33 | 0.89 | 1.23 | 1.15 |
| 86 | 8.96 | F 87% | 0.72 | 1.29 | 0.24 | 0.75 |
| 87 | 9.19 | F 95% | 0.92 | 0.48 | 0.69 | 0.70 |
| 88 | 9.30 | F 84% | −0.77 | 2.01 | −1.09 | 0.05 |
| 89 | 9.51 | F 87% | 0.86 | 1.06 | 0.08 | 0.67 |
| 90 | 9.74 | F 79% | 1.33 | 1.06 | 0.46 | 0.95 |
| 91 | 10.00 | F 79% | 0.95 | 0.83 | 0.18 | 0.65 |
| 92 | 10.24 | F 77% | 0.15 | 0.89 | 0.46 | 0.50 |
| 93 | 10.27 | F 83% | 0.73 | 0.58 | 0.04 | 0.45 |
| 94 | 10.49 | F 73% | 0.87 | 0.81 | 0.14 | 0.60 |
| 95 | 10.63 | F 89% | 1.14 | 0.90 | 0.49 | 0.84 |
| 96 | 10.97 | F 80% | 1.30 | 0.53 | 0.30 | 0.71 |
| 97 | 11.03 | F 92% | 1.64 | 0.69 | 0.79 | 1.04 |
| 98 | 11.16 | F 72% | 0.52 | 0.95 | 0.28 | 0.58 |
| 99 | 11.21 | F 80% | 0.64 | 0.83 | 0.50 | 0.66 |
| 100 | 11.32 | F 77% | 0.27 | 1.04 | 0.39 | 0.57 |
| 101 | 11.51 | F 90% | 0.56 | 0.96 | 0.66 | 0.73 |
| 102 | 11.70 | F 73% | 1.17 | 1.53 | 0.24 | 0.98 |
| 103 | 12.00 | F 88% | 1.55 | 0.92 | 0.62 | 1.03 |
| 104 | 12.07 | F 88% | 0.99 | 1.37 | 0.39 | 0.91 |
| 105 | 12.14 | F 83% | 1.50 | 0.59 | 0.41 | 0.84 |
| 106 | 12.27 | F 90% | 0.83 | 0.90 | 0.35 | 0.69 |
| 107 | 12.68 | F 90% | 0.07 | 1.33 | 0.37 | 0.59 |
| 108 | 12.75 | F 84% | 0.79 | 1.06 | 0.39 | 0.75 |
| 109 | 12.80 | F 87% | 0.31 | 2.45 | 0.66 | 1.14 |
| 110 | 12.90 | F 88% | 0.83 | 1.03 | 0.34 | 0.73 |
| 111 | 13.05 | F 94% | 0.83 | 1.07 | 0.96 | 0.96 |
| 112 | 13.20 | F 90% | 0.20 | 0.71 | 0.93 | 0.61 |
| 113 | 13.38 | F 90% | 0.80 | 0.98 | 1.23 | 1.00 |
| 114 | 13.39 | F 93% | 0.52 | 1.03 | 0.92 | 0.82 |
| 115 | 13.82 | F 93% | 0.22 | 1.95 | 0.16 | 0.78 |
| 116 | 13.90 | F 93% | 1.20 | 0.77 | 0.30 | 0.75 |
| 117 | 14.14 | F 87% | 0.36 | 0.72 | 0.36 | 0.48 |
| 118 | 14.39 | F 94% | 0.28 | 0.82 | 0.55 | 0.55 |
| 119 | 14.52 | F 91% | 0.51 | 1.00 | 0.53 | 0.68 |
| 120 | 14.57 | F 92% | 0.58 | 2.35 | 0.21 | 1.05 |
| 121 | 15.07 | F 92% | 0.81 | 0.21 | 1.50 | 0.84 |
| 122 | 15.96 | F 84% | 0.38 | 0.05 | 1.26 | 0.56 |
| 123 | 16.36 | F 94% | 1.42 | 0.43 | 0.84 | 0.90 |
| 124 | 16.47 | F 86% | 0.85 | 0.42 | 1.27 | 0.85 |
| 125 | 16.96 | F 98% | 0.44 | 1.87 | 0.19 | 0.83 |
| 126 | 18.13 | F 97% | 1.33 | 1.29 | 0.24 | 0.96 |

Over the whole mesh, with the branches numbered by frequency at each wave vector:

| Branch | Range (THz) | Mean γ | Its standard deviation | Heat capacity at 300 K (k) | Mostly |
| --- | --- | --- | --- | --- | --- |
| 1 | 0.25i to 0.68 | 57.45 | 118.49 | 0.969 | Po 67% |
| 2 | 0.29 to 1.14 | 4.29 | 3.78 | 0.999 | Po 71% |
| 3 | 0.37 to 1.27 | 3.57 | 2.63 | 0.998 | Po 67% |
| 4 | 0.91 to 1.38 | 2.89 | 1.48 | 0.997 | Po 69% |
| 5 | 1.01 to 1.50 | 2.38 | 1.32 | 0.996 | Po 71% |
| 6 | 1.26 to 1.60 | 2.18 | 1.35 | 0.995 | Po 72% |
| 7 | 1.43 to 1.66 | 1.48 | 0.59 | 0.995 | Po 70% |
| 8 | 1.53 to 1.75 | 1.26 | 0.46 | 0.994 | Po 70% |
| 9 | 1.67 to 1.83 | 1.38 | 0.49 | 0.993 | Po 73% |
| 10 | 1.74 to 1.89 | 1.48 | 0.63 | 0.993 | Po 76% |
| 11 | 1.80 to 1.97 | 1.22 | 0.32 | 0.992 | Po 79% |
| 12 | 1.86 to 2.04 | 1.18 | 0.35 | 0.992 | Po 82% |
| 13 | 1.89 to 2.11 | 1.20 | 0.33 | 0.991 | Po 80% |
| 14 | 1.95 to 2.15 | 1.19 | 0.29 | 0.991 | Po 79% |
| 15 | 2.00 to 2.21 | 1.09 | 0.31 | 0.990 | Po 79% |
| 16 | 2.07 to 2.27 | 0.92 | 0.23 | 0.990 | Po 74% |
| 17 | 2.12 to 2.34 | 1.02 | 0.28 | 0.989 | Po 72% |
| 18 | 2.21 to 2.39 | 1.06 | 0.23 | 0.989 | Po 73% |
| 19 | 2.25 to 2.46 | 0.91 | 0.24 | 0.988 | Po 72% |
| 20 | 2.29 to 2.52 | 0.97 | 0.22 | 0.987 | Po 76% |
| 21 | 2.41 to 2.62 | 0.99 | 0.25 | 0.987 | Po 72% |
| 22 | 2.46 to 2.66 | 0.84 | 0.33 | 0.986 | Po 72% |
| 23 | 2.57 to 2.74 | 0.59 | 0.35 | 0.985 | Po 72% |
| 24 | 2.61 to 2.83 | 0.66 | 0.41 | 0.984 | Po 70% |
| 25 | 2.74 to 2.89 | 0.80 | 0.54 | 0.983 | Po 64% |
| 26 | 2.83 to 2.99 | 0.85 | 0.52 | 0.982 | Po 60% |
| 27 | 2.95 to 3.11 | 0.67 | 0.39 | 0.981 | Po 43% |
| 28 | 3.01 to 3.22 | 0.58 | 0.31 | 0.980 | Po 38% |
| 29 | 3.05 to 3.28 | 0.57 | 0.27 | 0.979 | Po 38% |
| 30 | 3.12 to 3.36 | 0.69 | 0.24 | 0.978 | Po 36% |
| 31 | 3.17 to 3.46 | 0.60 | 0.23 | 0.977 | Zr 34% |
| 32 | 3.21 to 3.51 | 0.56 | 0.24 | 0.976 | F 37% |
| 33 | 3.31 to 3.64 | 0.59 | 0.25 | 0.975 | Zr 39% |
| 34 | 3.42 to 3.76 | 0.53 | 0.33 | 0.973 | F 42% |
| 35 | 3.58 to 3.84 | 0.54 | 0.29 | 0.971 | F 49% |
| 36 | 3.71 to 3.92 | 0.50 | 0.29 | 0.970 | F 46% |
| 37 | 3.82 to 4.07 | 0.43 | 0.27 | 0.968 | F 51% |
| 38 | 3.89 to 4.12 | 0.48 | 0.24 | 0.966 | F 46% |
| 39 | 3.94 to 4.20 | 0.59 | 0.22 | 0.965 | F 46% |
| 40 | 4.07 to 4.29 | 0.61 | 0.20 | 0.964 | Zr 51% |
| 41 | 4.14 to 4.39 | 0.57 | 0.19 | 0.962 | Zr 52% |
| 42 | 4.20 to 4.45 | 0.51 | 0.19 | 0.961 | Zr 48% |
| 43 | 4.28 to 4.51 | 0.49 | 0.23 | 0.960 | Zr 45% |
| 44 | 4.40 to 4.57 | 0.59 | 0.25 | 0.958 | Zr 46% |
| 45 | 4.48 to 4.65 | 0.47 | 0.19 | 0.957 | Zr 46% |
| 46 | 4.56 to 4.75 | 0.51 | 0.14 | 0.955 | F 47% |
| 47 | 4.70 to 4.83 | 0.45 | 0.15 | 0.953 | F 51% |
| 48 | 4.77 to 4.89 | 0.55 | 0.12 | 0.952 | Zr 52% |
| 49 | 4.82 to 4.93 | 0.55 | 0.14 | 0.951 | Zr 50% |
| 50 | 4.89 to 4.99 | 0.49 | 0.16 | 0.950 | F 49% |
| 51 | 4.96 to 5.09 | 0.47 | 0.17 | 0.948 | F 52% |
| 52 | 5.05 to 5.17 | 0.40 | 0.13 | 0.946 | F 53% |
| 53 | 5.14 to 5.30 | 0.30 | 0.11 | 0.944 | F 48% |
| 54 | 5.25 to 5.42 | 0.37 | 0.14 | 0.942 | F 50% |
| 55 | 5.38 to 5.49 | 0.49 | 0.11 | 0.939 | F 54% |
| 56 | 5.46 to 5.59 | 0.64 | 0.14 | 0.938 | F 46% |
| 57 | 5.52 to 5.65 | 0.58 | 0.16 | 0.936 | F 57% |
| 58 | 5.57 to 5.75 | 0.50 | 0.17 | 0.934 | F 54% |
| 59 | 5.67 to 5.83 | 0.52 | 0.14 | 0.932 | F 50% |
| 60 | 5.75 to 5.89 | 0.59 | 0.15 | 0.931 | F 52% |
| 61 | 5.85 to 6.04 | 0.41 | 0.21 | 0.929 | F 59% |
| 62 | 5.94 to 6.09 | 0.43 | 0.18 | 0.927 | F 58% |
| 63 | 6.01 to 6.16 | 0.53 | 0.19 | 0.925 | F 61% |
| 64 | 6.10 to 6.29 | 0.48 | 0.17 | 0.922 | F 66% |
| 65 | 6.19 to 6.36 | 0.60 | 0.19 | 0.920 | F 67% |
| 66 | 6.29 to 6.45 | 0.45 | 0.19 | 0.918 | F 65% |
| 67 | 6.37 to 6.59 | 0.50 | 0.22 | 0.915 | F 71% |
| 68 | 6.52 to 6.72 | 0.72 | 0.34 | 0.912 | F 75% |
| 69 | 6.60 to 6.85 | 0.61 | 0.23 | 0.909 | F 71% |
| 70 | 6.75 to 6.94 | 0.67 | 0.20 | 0.906 | F 76% |
| 71 | 6.88 to 7.05 | 0.69 | 0.09 | 0.902 | F 73% |
| 72 | 6.99 to 7.20 | 0.72 | 0.25 | 0.899 | F 75% |
| 73 | 7.20 to 7.33 | 1.04 | 0.25 | 0.895 | F 77% |
| 74 | 7.32 to 7.48 | 1.16 | 0.22 | 0.892 | F 78% |
| 75 | 7.40 to 7.57 | 0.97 | 0.16 | 0.889 | F 72% |
| 76 | 7.51 to 7.72 | 0.87 | 0.15 | 0.884 | F 74% |
| 77 | 7.66 to 7.82 | 0.85 | 0.17 | 0.882 | F 73% |
| 78 | 7.73 to 7.94 | 0.96 | 0.10 | 0.879 | F 76% |
| 79 | 7.90 to 8.06 | 0.94 | 0.20 | 0.875 | F 73% |
| 80 | 8.02 to 8.25 | 1.10 | 0.12 | 0.871 | F 78% |
| 81 | 8.16 to 8.39 | 1.14 | 0.22 | 0.867 | F 80% |
| 82 | 8.26 to 8.47 | 1.20 | 0.17 | 0.863 | F 81% |
| 83 | 8.40 to 8.70 | 1.14 | 0.28 | 0.858 | F 82% |
| 84 | 8.66 to 9.05 | 0.71 | 0.18 | 0.850 | F 82% |
| 85 | 8.77 to 9.12 | 0.53 | 0.31 | 0.845 | F 81% |
| 86 | 8.97 to 9.19 | 0.62 | 0.17 | 0.840 | F 86% |
| 87 | 9.19 to 9.34 | 0.64 | 0.15 | 0.836 | F 88% |
| 88 | 9.28 to 9.45 | 0.60 | 0.24 | 0.832 | F 81% |
| 89 | 9.43 to 9.64 | 0.67 | 0.08 | 0.827 | F 82% |
| 90 | 9.52 to 9.82 | 0.84 | 0.12 | 0.822 | F 80% |
| 91 | 9.71 to 10.13 | 0.78 | 0.14 | 0.815 | F 74% |
| 92 | 9.93 to 10.26 | 0.55 | 0.13 | 0.808 | F 76% |
| 93 | 10.11 to 10.44 | 0.48 | 0.11 | 0.803 | F 83% |
| 94 | 10.22 to 10.52 | 0.54 | 0.09 | 0.799 | F 79% |
| 95 | 10.40 to 10.72 | 0.68 | 0.18 | 0.793 | F 86% |
| 96 | 10.59 to 10.96 | 0.69 | 0.19 | 0.785 | F 81% |
| 97 | 10.67 to 11.08 | 0.78 | 0.15 | 0.781 | F 79% |
| 98 | 10.90 to 11.16 | 0.76 | 0.19 | 0.776 | F 82% |
| 99 | 11.13 to 11.28 | 0.77 | 0.11 | 0.771 | F 83% |
| 100 | 11.25 to 11.57 | 0.72 | 0.11 | 0.764 | F 84% |
| 101 | 11.47 to 11.64 | 0.81 | 0.05 | 0.758 | F 88% |
| 102 | 11.65 to 11.80 | 0.83 | 0.07 | 0.752 | F 87% |
| 103 | 11.80 to 11.97 | 0.84 | 0.10 | 0.747 | F 88% |
| 104 | 11.90 to 12.12 | 0.86 | 0.08 | 0.742 | F 87% |
| 105 | 12.11 to 12.26 | 0.85 | 0.07 | 0.735 | F 88% |
| 106 | 12.21 to 12.41 | 0.76 | 0.15 | 0.731 | F 85% |
| 107 | 12.35 to 12.68 | 0.75 | 0.11 | 0.724 | F 92% |
| 108 | 12.43 to 12.74 | 0.75 | 0.06 | 0.720 | F 86% |
| 109 | 12.78 to 12.91 | 0.99 | 0.15 | 0.712 | F 92% |
| 110 | 12.87 to 13.01 | 0.87 | 0.14 | 0.708 | F 90% |
| 111 | 12.99 to 13.12 | 0.82 | 0.09 | 0.704 | F 92% |
| 112 | 13.14 to 13.25 | 0.83 | 0.12 | 0.699 | F 91% |
| 113 | 13.32 to 13.52 | 0.94 | 0.10 | 0.690 | F 92% |
| 114 | 13.39 to 13.60 | 0.95 | 0.12 | 0.687 | F 91% |
| 115 | 13.62 to 13.85 | 0.90 | 0.10 | 0.679 | F 93% |
| 116 | 13.89 to 13.99 | 0.59 | 0.06 | 0.671 | F 92% |
| 117 | 14.09 to 14.20 | 0.42 | 0.07 | 0.665 | F 89% |
| 118 | 14.26 to 14.45 | 0.65 | 0.13 | 0.657 | F 91% |
| 119 | 14.48 to 14.61 | 0.47 | 0.16 | 0.649 | F 92% |
| 120 | 14.57 to 14.78 | 0.81 | 0.07 | 0.644 | F 91% |
| 121 | 15.10 to 15.94 | 0.71 | 0.14 | 0.606 | F 90% |
| 122 | 15.96 to 16.41 | 0.70 | 0.11 | 0.590 | F 85% |
| 123 | 16.37 to 16.55 | 0.84 | 0.05 | 0.579 | F 85% |
| 124 | 16.44 to 16.96 | 0.94 | 0.07 | 0.569 | F 92% |
| 125 | 16.92 to 17.41 | 0.91 | 0.07 | 0.556 | F 95% |
| 126 | 17.79 to 18.13 | 0.97 | 0.03 | 0.523 | F 96% |

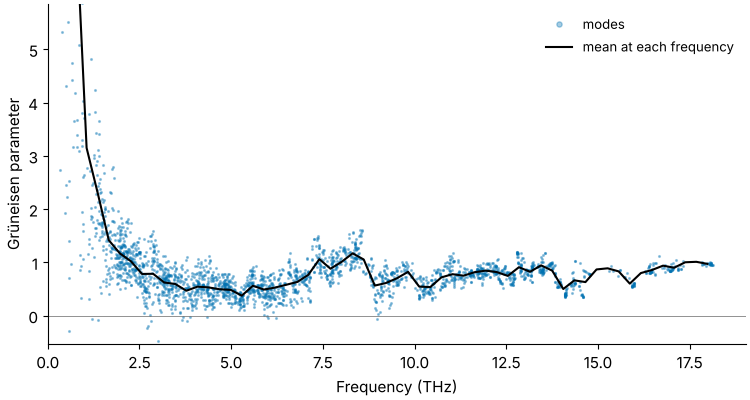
The volume Grüneisen parameters of 2,500 modes of S1 picked at random from the mesh, of which 24 lie outside the plot. A positive one softens as the crystal swells. Modes with a negative one hold 0.8% of the heat capacity at 300 K.

#### Expansion to first order

Warming at a fixed cell builds up a thermal pressure, positive in compression, whose slope with temperature is Σ c·γᵢ/V over the modes, where c is a mode's heat capacity. Letting the cell yield turns that into α = S·Σ c·γ/V. At 300 K, Cv = 2.6234 k per atom and V = 19.938 Å³ per atom, so Cv/V = 1.8166 MPa/K.

| Direction | γ, weighted by heat capacity | Thermal pressure's slope (MPa/K) | α (10⁻⁶/K) |
| --- | --- | --- | --- |
| xx | 1.179 | 2.142 | 22.87 |
| yy | 1.633 | 2.967 | 19.98 |
| zz | 1.277 | 2.319 | 17.94 |
| yz | −0.060 | −0.110 | 0.57 |
| xz | 0.024 | 0.043 | 19.61 |
| xy | −0.245 | −0.444 | −18.12 |

The first three add up to a volume coefficient of 60.8×10⁻⁶/K, and the shears are engineering strains. The tensor's principal values are 7.2, 19.3, 34.3×10⁻⁶/K. Zero-point motion alone swells the static cell by 0.66% in volume. The heat capacity at constant pressure adds T·V·α·C·α, which is 0.0688 k per atom at 300 K.

| T (K) | γ = αBV/Cv | α along a (10⁻⁶/K) | along b | along c | α volume | Volume over the static one (%) | Cp (J/(K mol of atoms)) |
| --- | --- | --- | --- | --- | --- | --- | --- |
| 30 | 5.393 | 12.66 | 14.67 | 4.24 | 32.28 | 0.726 | 2.924 |
| 40 | 3.845 | 13.75 | 15.88 | 5.25 | 35.52 | 0.760 | 4.514 |
| 50 | 3.072 | 14.57 | 16.78 | 6.18 | 38.06 | 0.797 | 6.057 |
| 75 | 2.211 | 16.18 | 18.52 | 8.11 | 43.01 | 0.898 | 9.521 |
| 100 | 1.857 | 17.56 | 19.95 | 9.56 | 46.96 | 1.011 | 12.399 |
| 125 | 1.672 | 18.78 | 21.18 | 10.64 | 50.22 | 1.133 | 14.753 |
| 150 | 1.562 | 19.81 | 22.21 | 11.45 | 52.87 | 1.262 | 16.655 |
| 200 | 1.444 | 21.33 | 23.73 | 12.50 | 56.71 | 1.536 | 19.402 |
| 250 | 1.386 | 22.32 | 24.72 | 13.12 | 59.18 | 1.826 | 21.184 |
| 300 | 1.354 | 22.97 | 25.38 | 13.50 | 60.79 | 2.127 | 22.384 |
| 350 | 1.333 | 23.41 | 25.82 | 13.75 | 61.89 | 2.433 | 23.230 |
| 400 | 1.320 | 23.72 | 26.13 | 13.93 | 62.65 | 2.745 | 23.855 |
| 450 | 1.311 | 23.94 | 26.36 | 14.05 | 63.21 | 3.060 | 24.337 |
| 500 | 1.305 | 24.11 | 26.53 | 14.14 | 63.62 | 3.377 | 24.724 |
| 600 | 1.296 | 24.33 | 26.75 | 14.26 | 64.18 | 4.016 | 25.319 |
| 700 | 1.291 | 24.47 | 26.90 | 14.33 | 64.52 | 4.660 | 25.774 |
| 800 | 1.287 | 24.56 | 26.99 | 14.38 | 64.75 | 5.306 | 26.151 |

Under 30 K the mesh is too coarse for the few modes that count. By 900 K the strain from warming has passed 1.7% in the mean or 3% in one direction, and a theory of first order gives no value.

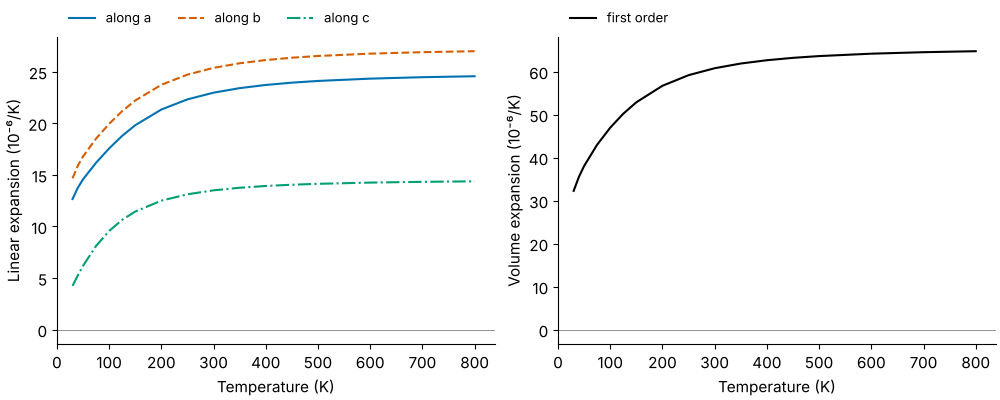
The coefficients of thermal expansion of S1, along the conventional cell's axes to first order (left) and of its volume (right). The first-order curves end before the strain from warming passes 1.7% in the mean or 3% in one direction.

#### The quasi-harmonic approximation over volume

At each of these volumes the cell's shape and the atoms were relaxed in the static potential, and the phonons were calculated again. Energies are in meV per atom, the static one being measured from the static minimum.

| Change (%) | Volume (Å³/atom) | Static energy | Static pressure (GPa) | Lowest mode (THz) | Mean (THz) | Phonons' free energy at 0 K | 300 K | 600 K | 900 K | In the fit |
| --- | --- | --- | --- | --- | --- | --- | --- | --- | --- | --- |
| 0.0 | 19.938 | 0.00 | 0.000 | 0.25i | 7.126 | 44.21 | −2.34 | −120.53 | −277.50 | no |
| 1.0 | 20.138 | 0.24 | −0.383 | 0.58i | 7.072 | 43.88 | −2.69 | −120.91 | −277.85 | no |
| 2.0 | 20.337 | 0.94 | −0.730 | 0.55i | 7.011 | 43.50 | −3.51 | −122.39 | −280.01 | no |
| 3.5 | 20.636 | 2.77 | −1.233 | 0.06 | 6.945 | 43.09 | −4.51 | −124.50 | −283.35 | no |
| 5.0 | 20.935 | 5.56 | −1.747 | 0.09 | 6.871 | 42.63 | −5.36 | −126.02 | −285.58 | no |
| 7.0 | 21.334 | 10.69 | −2.372 | 0.09 | 6.782 | 42.07 | −6.36 | −127.83 | −288.25 | no |
| 9.5 | 21.832 | 19.18 | −3.064 | 0.06 | 6.675 | 41.41 | −7.88 | −130.66 | −292.42 | no |

The scan's 2 volumes below the static one aren't shown, and the fit uses none of them.

Modes that are imaginary or under 0.1 THz are left out of the sums, and take their entropy with them. So the fit uses the longest run of volumes round the static one in which a real lowest mode keeps a third of its frequency, the share that is left out changes by under 0.05%, the cell relaxed, and the results lie on smooth curves.

Fewer than five volumes remain, or the least free energy lies outside them even at 0 K, so this route gives no value.

#### Error bars

The first-order calculation was repeated with a supercell of 168 atoms, a mesh of 6×6×4 and strains of ±1.0%. Its lowest mode is 0.31i THz. At 300 K the two runs give the following.

| Run | α along a (10⁻⁶/K) | along b | along c | α volume | γ = αBV/Cv | Static B (GPa) | Cp (J/(K mol of atoms)) | Entropy (J/(K mol of atoms)) |
| --- | --- | --- | --- | --- | --- | --- | --- | --- |
| Main | 22.97 | 25.38 | 13.50 | 60.79 | 1.35 | 40.45 | 22.38 | 29.20 |
| Repeated | 21.64 | 21.75 | 14.92 | 57.04 | 1.27 | 40.58 | 22.30 | 29.19 |

| Value | Source | Arithmetic | Change |
| --- | --- | --- | --- |
| Volume expansion, first order (10⁻⁶/K) | supercell, mesh and strain | 57.04 − 60.79 | −3.75 |
| Grüneisen parameter, αBV/Cv | supercell, mesh and strain | 1.27 − 1.35 | −0.08 |
| Cp (J/(K mol of atoms)) | supercell, mesh and strain | 22.30 − 22.38 | −0.08 |
| Cp (J/(K mol of atoms)) | the expansion's bar | 2 × 3.75/60.79 × 0.57, which is Cp − Cv | 0.07 |
| Vibrational entropy (J/(K mol of atoms)) | supercell, mesh and strain | 29.19 − 29.20 | −0.01 |
| Static bulk modulus (GPa) | supercell, mesh and strain | 40.58 − 40.45 | 0.13 |

A value's bar is the root of the sum of the squares of its changes, and at least one in the last place that is printed.

### The polymorph's values

| At 300 K | Value | Error bar | The bar covers |
| --- | --- | --- | --- |
| Volume expansion, first order (10⁻⁶/K) | 60.8 | ±3.8 | supercell, mesh and strain |
| Grüneisen parameter, αBV/Cv | 1.35 | ±0.08 | supercell, mesh and strain |
| Cp (J/(K mol of atoms)) | 22.38 | ±0.11 | supercell, mesh and strain; the expansion's bar |
| Vibrational entropy (J/(K mol of atoms)) | 29.20 | ±0.01 | supercell, mesh and strain |
| Static bulk modulus (GPa) | 40.4 | ±0.1 | supercell, mesh and strain |
| Cp (J/(g K)) | 0.309 | ±0.001 | supercell, mesh and strain; the expansion's bar |
| Debye temperature of the hot limit, from the mean square frequency (K) | 518 | not calculated | nothing |

The linear expansion of S1 at 300 K, to first order and in 10⁻⁶/K, is:

| Run | Along a | Along b | Along c | Least principal value | Middle | Greatest |
| --- | --- | --- | --- | --- | --- | --- |
| Main | 23.0 | 25.4 | 13.5 | 7.2 | 19.3 | 34.3 |
| Repeated with other settings | 21.6 | 21.8 | 14.9 | 8.6 | 16.9 | 31.6 |

As a test, six supercells were drawn from the harmonic phonons' own distribution of displacements, with zero-point motion. This is the rms force that the harmonic constants miss in them, as a share of the whole, at the first of 100, 300 and 600 K where it passes 40%. A large share need not shift an element's mean frequency much.

| T (K) | All atoms of S1 | F | Zr | Po |
| --- | --- | --- | --- | --- |
| 600 | 39% | 35% | 40% | 48% |

No bar covers anharmonicity beyond the quasi-harmonic level or the functional's error. For S1 the route over volume gave too little to compare with, so the expansion's bar lacks the two theories' difference, which may be its largest part. With the force constants interpolated between the supercell's own wave vectors, S1 has imaginary modes down to 0.31i THz, which are left out of any sum that meets them. At q = (1/2, 1/2, 0) in the conventional cell's reciprocal axes, interpolation gives 0.31i THz, and a supercell that holds that wave vector gives 0.24i THz. So the potential has a weak instability there, and values that hang on the lowest modes are unsure. For Po in S1 48% of the rms force isn't harmonic at 600 K, so that element's motion is rough from there. No separate long-range electric term is added to the phonons, so the splitting of longitudinal from transverse optical modes is missing at Γ and rough near it. Values above room temperature assume that the phase survives.

## Local structure and the atoms' vibrations of polymorph S1

The potential here is PET-MAD (pet-mad-s v1.6.0), an open one that learned r²SCAN and covers these elements. It has no spin–orbit coupling, and no bar covers that. Po is given a mass of 208.98, and the heat and damage of radioactive decay are left out.

Total scattering and X-ray absorption fine structure see distances between atoms, blurred by vibration. Neighbours tend to move together, so the blur is less than their separate motions would give. For two atoms joined by the unit vector d, the mean square relative displacement is σ² = d·U₁·d + d·U₂·d − 2⟨(d·u₁)(d·u₂)⟩, where U is an atom's own mean square displacement and the last term is summed over all the phonons with their phases.

### Polymorph S1

The phonons are PET-MAD's, from a supercell of 252 atoms and a mesh of 10×10×4 wave vectors. Distances are those of its static structure, with no thermal expansion.

#### Near contacts

Each row is a set of contacts that symmetry makes equal, in the first shell of its two elements. Two elements are listed if their shortest distance is within 1.25 times the larger of their nearest-neighbour distances. A shell ends at the widest gap in their distances that begins within 1.35 times the shortest. σ² is in Å². The last column is the share of the two atoms' separate motion at 300 K that their moving together removes.

| Pair | Length (Å) | In the primitive cell | σ² at 20 K | σ² at 100 K | σ² at 200 K | σ² at 300 K | σ² at 450 K | σ² at 600 K | Correlation |
| --- | --- | --- | --- | --- | --- | --- | --- | --- | --- |
| F–F | 2.325 | 1 | 0.0040 | 0.0041 | 0.0046 | 0.0055 | 0.0072 | 0.0090 | 70% |
| F–F | 2.390 | 1 | 0.0043 | 0.0044 | 0.0049 | 0.0060 | 0.0079 | 0.0100 | 71% |
| F–F | 2.402 | 1 | 0.0043 | 0.0043 | 0.0049 | 0.0059 | 0.0078 | 0.0099 | 68% |
| F–F | 2.451 | 1 | 0.0051 | 0.0053 | 0.0064 | 0.0081 | 0.0110 | 0.0141 | 72% |
| F–F | 2.452 | 1 | 0.0050 | 0.0053 | 0.0065 | 0.0083 | 0.0113 | 0.0145 | 68% |
| F–F | 2.455 | 1 | 0.0046 | 0.0048 | 0.0057 | 0.0071 | 0.0096 | 0.0122 | 60% |
| F–F | 2.467 | 1 | 0.0052 | 0.0054 | 0.0067 | 0.0086 | 0.0117 | 0.0151 | 60% |
| F–F | 2.471 | 1 | 0.0053 | 0.0056 | 0.0069 | 0.0088 | 0.0121 | 0.0157 | 66% |
| F–F | 2.472 | 1 | 0.0050 | 0.0054 | 0.0066 | 0.0085 | 0.0116 | 0.0150 | 65% |
| F–F | 2.475 | 1 | 0.0052 | 0.0055 | 0.0068 | 0.0086 | 0.0118 | 0.0153 | 64% |
| F–F | 2.476 | 1 | 0.0052 | 0.0058 | 0.0074 | 0.0096 | 0.0133 | 0.0171 | 61% |
| F–F | 2.481 | 1 | 0.0050 | 0.0053 | 0.0067 | 0.0085 | 0.0117 | 0.0151 | 62% |
| F–F | 2.482 | 1 | 0.0049 | 0.0053 | 0.0066 | 0.0085 | 0.0117 | 0.0150 | 57% |
| F–F | 2.485 | 1 | 0.0048 | 0.0051 | 0.0062 | 0.0078 | 0.0107 | 0.0137 | 53% |
| F–F | 2.491 | 1 | 0.0049 | 0.0052 | 0.0065 | 0.0083 | 0.0114 | 0.0147 | 49% |
| F–F | 2.496 | 1 | 0.0050 | 0.0054 | 0.0067 | 0.0086 | 0.0119 | 0.0153 | 54% |
| F–F | 2.507 | 1 | 0.0051 | 0.0055 | 0.0070 | 0.0090 | 0.0123 | 0.0159 | 61% |
| F–F | 2.515 | 1 | 0.0055 | 0.0058 | 0.0073 | 0.0094 | 0.0130 | 0.0168 | 54% |
| F–F | 2.516 | 1 | 0.0050 | 0.0054 | 0.0068 | 0.0087 | 0.0120 | 0.0155 | 49% |
| F–F | 2.517 | 1 | 0.0054 | 0.0058 | 0.0074 | 0.0096 | 0.0133 | 0.0172 | 56% |
| F–F | 2.522 | 1 | 0.0051 | 0.0056 | 0.0072 | 0.0094 | 0.0130 | 0.0168 | 50% |
| F–F | 2.522 | 1 | 0.0054 | 0.0057 | 0.0072 | 0.0093 | 0.0128 | 0.0165 | 57% |
| F–F | 2.524 | 1 | 0.0050 | 0.0054 | 0.0067 | 0.0086 | 0.0119 | 0.0153 | 51% |
| F–F | 2.527 | 1 | 0.0050 | 0.0055 | 0.0069 | 0.0089 | 0.0123 | 0.0159 | 61% |
| F–F | 2.533 | 1 | 0.0055 | 0.0059 | 0.0074 | 0.0096 | 0.0133 | 0.0173 | 61% |
| F–F | 2.536 | 1 | 0.0059 | 0.0063 | 0.0082 | 0.0107 | 0.0150 | 0.0194 | 65% |
| F–F | 2.543 | 1 | 0.0051 | 0.0056 | 0.0072 | 0.0094 | 0.0130 | 0.0169 | 46% |
| F–F | 2.552 | 1 | 0.0056 | 0.0061 | 0.0079 | 0.0103 | 0.0143 | 0.0186 | 62% |
| F–F | 2.560 | 1 | 0.0055 | 0.0061 | 0.0080 | 0.0105 | 0.0147 | 0.0191 | 57% |
| F–F | 2.562 | 1 | 0.0056 | 0.0061 | 0.0078 | 0.0102 | 0.0142 | 0.0184 | 58% |
| F–F | 2.562 | 1 | 0.0058 | 0.0063 | 0.0083 | 0.0108 | 0.0152 | 0.0197 | 56% |
| F–F | 2.563 | 1 | 0.0052 | 0.0057 | 0.0074 | 0.0097 | 0.0135 | 0.0174 | 44% |
| F–F | 2.565 | 1 | 0.0057 | 0.0062 | 0.0081 | 0.0106 | 0.0148 | 0.0192 | 59% |
| F–F | 2.580 | 1 | 0.0060 | 0.0064 | 0.0084 | 0.0110 | 0.0154 | 0.0200 | 66% |
| F–F | 2.582 | 1 | 0.0060 | 0.0069 | 0.0095 | 0.0128 | 0.0180 | 0.0235 | 51% |
| F–F | 2.594 | 1 | 0.0057 | 0.0062 | 0.0081 | 0.0106 | 0.0147 | 0.0191 | 57% |
| F–F | 2.611 | 1 | 0.0063 | 0.0069 | 0.0092 | 0.0122 | 0.0172 | 0.0224 | 53% |
| F–F | 2.616 | 1 | 0.0054 | 0.0059 | 0.0075 | 0.0098 | 0.0135 | 0.0175 | 54% |
| F–F | 2.631 | 1 | 0.0062 | 0.0068 | 0.0091 | 0.0121 | 0.0171 | 0.0222 | 46% |
| F–F | 2.633 | 1 | 0.0057 | 0.0063 | 0.0082 | 0.0108 | 0.0150 | 0.0195 | 58% |
| F–F | 2.644 | 1 | 0.0065 | 0.0075 | 0.0105 | 0.0141 | 0.0201 | 0.0263 | 55% |
| F–F | 2.650 | 1 | 0.0066 | 0.0074 | 0.0104 | 0.0140 | 0.0199 | 0.0260 | 56% |
| F–F | 2.655 | 1 | 0.0057 | 0.0065 | 0.0088 | 0.0117 | 0.0165 | 0.0214 | 52% |
| F–F | 2.671 | 1 | 0.0062 | 0.0070 | 0.0095 | 0.0127 | 0.0180 | 0.0234 | 45% |
| F–F | 2.675 | 1 | 0.0059 | 0.0069 | 0.0095 | 0.0128 | 0.0181 | 0.0236 | 44% |
| F–F | 2.685 | 1 | 0.0062 | 0.0075 | 0.0105 | 0.0143 | 0.0203 | 0.0265 | 51% |
| F–F | 2.698 | 1 | 0.0061 | 0.0071 | 0.0100 | 0.0134 | 0.0191 | 0.0249 | 55% |
| F–F | 2.712 | 1 | 0.0059 | 0.0069 | 0.0096 | 0.0128 | 0.0182 | 0.0237 | 42% |
| F–F | 2.713 | 1 | 0.0069 | 0.0085 | 0.0124 | 0.0171 | 0.0245 | 0.0321 | 30% |
| F–F | 2.714 | 1 | 0.0067 | 0.0079 | 0.0111 | 0.0150 | 0.0214 | 0.0280 | 45% |
| F–F | 2.716 | 1 | 0.0066 | 0.0077 | 0.0108 | 0.0147 | 0.0209 | 0.0273 | 53% |
| F–F | 2.727 | 1 | 0.0063 | 0.0071 | 0.0097 | 0.0130 | 0.0183 | 0.0239 | 51% |
| F–F | 2.744 | 1 | 0.0063 | 0.0074 | 0.0104 | 0.0141 | 0.0201 | 0.0263 | 52% |
| F–F | 2.750 | 1 | 0.0070 | 0.0082 | 0.0117 | 0.0160 | 0.0229 | 0.0300 | 36% |
| F–F | 2.751 | 1 | 0.0077 | 0.0097 | 0.0145 | 0.0202 | 0.0291 | 0.0383 | 31% |
| F–F | 2.753 | 1 | 0.0070 | 0.0081 | 0.0116 | 0.0158 | 0.0226 | 0.0296 | 60% |
| F–F | 2.753 | 1 | 0.0057 | 0.0066 | 0.0089 | 0.0119 | 0.0168 | 0.0218 | 43% |
| F–F | 2.766 | 1 | 0.0071 | 0.0083 | 0.0118 | 0.0162 | 0.0232 | 0.0303 | 41% |
| F–F | 2.772 | 1 | 0.0070 | 0.0084 | 0.0122 | 0.0168 | 0.0241 | 0.0316 | 47% |
| F–F | 2.778 | 1 | 0.0069 | 0.0080 | 0.0113 | 0.0154 | 0.0220 | 0.0288 | 46% |
| F–F | 2.784 | 1 | 0.0072 | 0.0089 | 0.0132 | 0.0183 | 0.0264 | 0.0346 | 41% |
| F–F | 2.790 | 1 | 0.0064 | 0.0078 | 0.0111 | 0.0152 | 0.0216 | 0.0283 | 48% |
| F–F | 2.793 | 1 | 0.0059 | 0.0070 | 0.0098 | 0.0132 | 0.0188 | 0.0245 | 40% |
| F–F | 2.795 | 1 | 0.0063 | 0.0076 | 0.0109 | 0.0148 | 0.0211 | 0.0277 | 37% |
| F–F | 2.795 | 1 | 0.0072 | 0.0087 | 0.0127 | 0.0175 | 0.0252 | 0.0330 | 33% |
| F–F | 2.826 | 1 | 0.0071 | 0.0087 | 0.0129 | 0.0178 | 0.0256 | 0.0335 | 44% |
| F–F | 2.844 | 1 | 0.0061 | 0.0075 | 0.0109 | 0.0148 | 0.0211 | 0.0276 | 37% |
| F–F | 2.845 | 1 | 0.0075 | 0.0102 | 0.0158 | 0.0222 | 0.0321 | 0.0423 | 7% |
| F–F | 2.888 | 1 | 0.0078 | 0.0103 | 0.0158 | 0.0221 | 0.0320 | 0.0422 | 28% |
| F–F | 2.896 | 1 | 0.0064 | 0.0074 | 0.0104 | 0.0141 | 0.0200 | 0.0262 | 35% |
| F–F | 2.905 | 1 | 0.0074 | 0.0090 | 0.0131 | 0.0180 | 0.0259 | 0.0341 | 21% |
| F–F | 2.906 | 1 | 0.0069 | 0.0084 | 0.0124 | 0.0171 | 0.0245 | 0.0321 | 39% |
| F–F | 2.946 | 1 | 0.0087 | 0.0115 | 0.0179 | 0.0252 | 0.0367 | 0.0484 | 23% |
| F–F | 2.953 | 1 | 0.0070 | 0.0086 | 0.0127 | 0.0174 | 0.0251 | 0.0329 | 26% |
| F–F | 2.975 | 1 | 0.0075 | 0.0099 | 0.0152 | 0.0212 | 0.0308 | 0.0405 | 41% |
| F–F | 2.983 | 1 | 0.0074 | 0.0092 | 0.0138 | 0.0191 | 0.0275 | 0.0362 | 22% |
| F–F | 2.998 | 1 | 0.0079 | 0.0104 | 0.0161 | 0.0226 | 0.0327 | 0.0431 | 38% |
| F–F | 3.004 | 1 | 0.0072 | 0.0087 | 0.0127 | 0.0174 | 0.0250 | 0.0328 | 18% |
| F–F | 3.076 | 1 | 0.0085 | 0.0119 | 0.0190 | 0.0270 | 0.0394 | 0.0520 | 30% |
| F–F | 3.117 | 1 | 0.0076 | 0.0093 | 0.0138 | 0.0191 | 0.0275 | 0.0361 | 17% |
| Zr–F | 1.981 | 1 | 0.0020 | 0.0020 | 0.0022 | 0.0025 | 0.0031 | 0.0038 | 84% |
| Zr–F | 1.996 | 1 | 0.0021 | 0.0021 | 0.0023 | 0.0026 | 0.0033 | 0.0040 | 84% |
| Zr–F | 2.051 | 1 | 0.0025 | 0.0026 | 0.0029 | 0.0035 | 0.0047 | 0.0059 | 81% |
| Zr–F | 2.058 | 1 | 0.0027 | 0.0029 | 0.0034 | 0.0042 | 0.0057 | 0.0072 | 78% |
| Zr–F | 2.060 | 1 | 0.0026 | 0.0026 | 0.0030 | 0.0037 | 0.0048 | 0.0061 | 82% |
| Zr–F | 2.061 | 1 | 0.0024 | 0.0025 | 0.0028 | 0.0033 | 0.0044 | 0.0055 | 82% |
| Zr–F | 2.061 | 1 | 0.0024 | 0.0024 | 0.0027 | 0.0032 | 0.0042 | 0.0053 | 67% |
| Zr–F | 2.071 | 1 | 0.0024 | 0.0025 | 0.0028 | 0.0034 | 0.0044 | 0.0056 | 70% |
| Zr–F | 2.075 | 1 | 0.0025 | 0.0026 | 0.0030 | 0.0036 | 0.0048 | 0.0061 | 69% |
| Zr–F | 2.078 | 1 | 0.0025 | 0.0026 | 0.0029 | 0.0035 | 0.0047 | 0.0059 | 68% |
| Zr–F | 2.080 | 1 | 0.0027 | 0.0028 | 0.0033 | 0.0041 | 0.0055 | 0.0069 | 73% |
| Zr–F | 2.080 | 1 | 0.0025 | 0.0025 | 0.0029 | 0.0036 | 0.0047 | 0.0060 | 68% |
| Zr–F | 2.080 | 1 | 0.0024 | 0.0025 | 0.0029 | 0.0034 | 0.0045 | 0.0057 | 66% |
| Zr–F | 2.087 | 1 | 0.0025 | 0.0026 | 0.0030 | 0.0037 | 0.0049 | 0.0062 | 64% |
| Zr–F | 2.089 | 1 | 0.0025 | 0.0026 | 0.0029 | 0.0036 | 0.0047 | 0.0060 | 67% |
| Zr–F | 2.090 | 1 | 0.0025 | 0.0026 | 0.0030 | 0.0037 | 0.0049 | 0.0062 | 68% |
| Zr–F | 2.091 | 1 | 0.0027 | 0.0028 | 0.0032 | 0.0039 | 0.0053 | 0.0067 | 73% |
| Zr–F | 2.093 | 1 | 0.0026 | 0.0027 | 0.0031 | 0.0038 | 0.0051 | 0.0064 | 79% |
| Zr–F | 2.097 | 1 | 0.0026 | 0.0027 | 0.0031 | 0.0038 | 0.0050 | 0.0064 | 65% |
| Zr–F | 2.097 | 1 | 0.0027 | 0.0028 | 0.0032 | 0.0039 | 0.0052 | 0.0066 | 73% |
| Zr–F | 2.107 | 1 | 0.0030 | 0.0031 | 0.0038 | 0.0049 | 0.0066 | 0.0085 | 61% |
| Zr–F | 2.110 | 1 | 0.0028 | 0.0029 | 0.0034 | 0.0043 | 0.0057 | 0.0073 | 80% |
| Zr–F | 2.112 | 1 | 0.0030 | 0.0032 | 0.0039 | 0.0049 | 0.0067 | 0.0086 | 71% |
| Zr–F | 2.119 | 1 | 0.0028 | 0.0030 | 0.0036 | 0.0045 | 0.0061 | 0.0078 | 74% |
| Zr–F | 2.120 | 1 | 0.0028 | 0.0030 | 0.0035 | 0.0044 | 0.0059 | 0.0076 | 80% |
| Zr–F | 2.122 | 1 | 0.0029 | 0.0030 | 0.0037 | 0.0046 | 0.0062 | 0.0080 | 75% |
| Zr–F | 2.124 | 1 | 0.0030 | 0.0031 | 0.0037 | 0.0046 | 0.0063 | 0.0080 | 70% |
| Zr–F | 2.125 | 1 | 0.0029 | 0.0030 | 0.0036 | 0.0046 | 0.0062 | 0.0079 | 68% |
| Zr–F | 2.126 | 1 | 0.0028 | 0.0030 | 0.0037 | 0.0046 | 0.0063 | 0.0081 | 76% |
| Zr–F | 2.126 | 1 | 0.0029 | 0.0031 | 0.0037 | 0.0047 | 0.0065 | 0.0083 | 76% |
| Zr–F | 2.129 | 1 | 0.0029 | 0.0031 | 0.0038 | 0.0049 | 0.0066 | 0.0085 | 77% |
| Zr–F | 2.136 | 1 | 0.0028 | 0.0029 | 0.0035 | 0.0043 | 0.0059 | 0.0075 | 72% |
| Zr–F | 2.140 | 1 | 0.0031 | 0.0033 | 0.0040 | 0.0052 | 0.0071 | 0.0091 | 67% |
| Zr–F | 2.141 | 1 | 0.0030 | 0.0032 | 0.0040 | 0.0051 | 0.0070 | 0.0090 | 71% |
| Zr–F | 2.156 | 1 | 0.0030 | 0.0032 | 0.0039 | 0.0049 | 0.0067 | 0.0087 | 64% |
| Zr–F | 2.162 | 1 | 0.0031 | 0.0033 | 0.0041 | 0.0053 | 0.0073 | 0.0094 | 62% |
| Zr–F | 2.189 | 1 | 0.0033 | 0.0037 | 0.0049 | 0.0064 | 0.0090 | 0.0117 | 50% |
| Zr–F | 2.206 | 1 | 0.0032 | 0.0035 | 0.0046 | 0.0060 | 0.0083 | 0.0107 | 56% |
| Zr–F | 2.210 | 1 | 0.0035 | 0.0039 | 0.0052 | 0.0068 | 0.0095 | 0.0124 | 73% |
| Zr–F | 2.218 | 1 | 0.0033 | 0.0036 | 0.0047 | 0.0061 | 0.0084 | 0.0109 | 60% |
| Zr–F | 2.225 | 1 | 0.0032 | 0.0035 | 0.0046 | 0.0060 | 0.0083 | 0.0108 | 53% |
| Zr–F | 2.233 | 1 | 0.0035 | 0.0039 | 0.0051 | 0.0068 | 0.0095 | 0.0123 | 56% |
| Zr–F | 2.236 | 1 | 0.0039 | 0.0043 | 0.0058 | 0.0078 | 0.0110 | 0.0143 | 47% |
| Zr–F | 2.244 | 1 | 0.0040 | 0.0045 | 0.0062 | 0.0083 | 0.0118 | 0.0154 | 47% |
| Zr–F | 2.245 | 1 | 0.0037 | 0.0043 | 0.0059 | 0.0079 | 0.0113 | 0.0147 | 55% |
| Zr–F | 2.322 | 1 | 0.0046 | 0.0056 | 0.0083 | 0.0114 | 0.0165 | 0.0216 | 53% |
| Zr–F | 2.342 | 1 | 0.0039 | 0.0046 | 0.0066 | 0.0090 | 0.0128 | 0.0168 | 52% |
| Zr–F | 2.381 | 1 | 0.0046 | 0.0052 | 0.0074 | 0.0102 | 0.0145 | 0.0191 | 59% |
| Zr–F | 2.394 | 1 | 0.0043 | 0.0050 | 0.0071 | 0.0096 | 0.0138 | 0.0180 | 60% |
| Zr–F | 2.419 | 1 | 0.0055 | 0.0096 | 0.0163 | 0.0235 | 0.0346 | 0.0458 | 43% |
| Po–F | 3.065 | 1 | 0.0034 | 0.0040 | 0.0055 | 0.0075 | 0.0106 | 0.0138 | 62% |
| Po–F | 3.094 | 1 | 0.0040 | 0.0046 | 0.0066 | 0.0091 | 0.0130 | 0.0170 | 66% |
| Po–F | 3.101 | 1 | 0.0037 | 0.0044 | 0.0062 | 0.0085 | 0.0121 | 0.0158 | 75% |
| Po–F | 3.185 | 1 | 0.0041 | 0.0049 | 0.0071 | 0.0098 | 0.0141 | 0.0185 | 68% |
| Po–F | 3.186 | 1 | 0.0042 | 0.0050 | 0.0073 | 0.0100 | 0.0144 | 0.0189 | 61% |
| Po–F | 3.192 | 1 | 0.0035 | 0.0043 | 0.0061 | 0.0084 | 0.0120 | 0.0157 | 58% |
| Po–F | 3.216 | 1 | 0.0044 | 0.0059 | 0.0092 | 0.0129 | 0.0187 | 0.0246 | 44% |
| Po–F | 3.220 | 1 | 0.0045 | 0.0072 | 0.0119 | 0.0170 | 0.0249 | 0.0330 | 47% |
| Po–F | 3.225 | 1 | 0.0040 | 0.0056 | 0.0089 | 0.0125 | 0.0182 | 0.0239 | 42% |
| Po–F | 3.230 | 1 | 0.0036 | 0.0044 | 0.0062 | 0.0085 | 0.0121 | 0.0158 | 57% |
| Po–F | 3.250 | 1 | 0.0049 | 0.0067 | 0.0108 | 0.0153 | 0.0223 | 0.0294 | 46% |
| Po–F | 3.256 | 1 | 0.0042 | 0.0061 | 0.0096 | 0.0135 | 0.0196 | 0.0259 | 41% |
| Po–F | 3.326 | 1 | 0.0040 | 0.0058 | 0.0094 | 0.0133 | 0.0193 | 0.0255 | 35% |
| Po–F | 3.340 | 1 | 0.0051 | 0.0083 | 0.0139 | 0.0199 | 0.0293 | 0.0387 | 36% |
| Po–F | 3.427 | 1 | 0.0053 | 0.0078 | 0.0129 | 0.0184 | 0.0270 | 0.0357 | 33% |
| Po–F | 3.439 | 1 | 0.0051 | 0.0089 | 0.0150 | 0.0216 | 0.0318 | 0.0421 | 28% |
| Po–F | 3.441 | 1 | 0.0052 | 0.0076 | 0.0124 | 0.0178 | 0.0260 | 0.0344 | 38% |
| Po–F | 3.443 | 1 | 0.0047 | 0.0060 | 0.0092 | 0.0129 | 0.0187 | 0.0246 | 53% |
| Po–F | 3.446 | 1 | 0.0042 | 0.0063 | 0.0101 | 0.0142 | 0.0208 | 0.0274 | 27% |
| Po–F | 3.446 | 1 | 0.0058 | 0.0101 | 0.0174 | 0.0253 | 0.0373 | 0.0495 | 16% |
| Po–F | 3.465 | 1 | 0.0055 | 0.0095 | 0.0164 | 0.0238 | 0.0351 | 0.0465 | 13% |
| Po–F | 3.513 | 1 | 0.0047 | 0.0061 | 0.0094 | 0.0133 | 0.0193 | 0.0254 | 54% |
| Po–F | 3.517 | 1 | 0.0053 | 0.0077 | 0.0127 | 0.0181 | 0.0266 | 0.0352 | 32% |
| Po–F | 3.547 | 1 | 0.0046 | 0.0062 | 0.0098 | 0.0138 | 0.0200 | 0.0264 | 55% |
| Po–F | 3.563 | 1 | 0.0059 | 0.0087 | 0.0146 | 0.0211 | 0.0310 | 0.0410 | 34% |
| Po–F | 3.576 | 1 | 0.0039 | 0.0064 | 0.0104 | 0.0148 | 0.0216 | 0.0286 | 37% |
| Po–F | 3.584 | 1 | 0.0049 | 0.0076 | 0.0126 | 0.0181 | 0.0265 | 0.0351 | 21% |
| Po–F | 3.587 | 1 | 0.0046 | 0.0062 | 0.0098 | 0.0138 | 0.0202 | 0.0266 | 35% |
| Po–F | 3.593 | 1 | 0.0057 | 0.0083 | 0.0139 | 0.0200 | 0.0293 | 0.0388 | 32% |
| Po–F | 3.642 | 1 | 0.0053 | 0.0078 | 0.0129 | 0.0185 | 0.0272 | 0.0359 | 32% |
| Po–F | 3.654 | 1 | 0.0049 | 0.0069 | 0.0110 | 0.0157 | 0.0229 | 0.0302 | 49% |
| Po–F | 3.725 | 1 | 0.0064 | 0.0122 | 0.0216 | 0.0315 | 0.0466 | 0.0618 | 23% |
| Po–F | 3.759 | 1 | 0.0057 | 0.0086 | 0.0146 | 0.0210 | 0.0308 | 0.0408 | 28% |
| Po–F | 3.768 | 1 | 0.0053 | 0.0079 | 0.0130 | 0.0186 | 0.0273 | 0.0361 | 30% |
| Po–F | 3.793 | 1 | 0.0045 | 0.0078 | 0.0132 | 0.0189 | 0.0278 | 0.0367 | 17% |
| Po–F | 3.869 | 1 | 0.0053 | 0.0090 | 0.0152 | 0.0219 | 0.0323 | 0.0428 | 10% |
| Po–F | 3.901 | 1 | 0.0056 | 0.0084 | 0.0142 | 0.0204 | 0.0300 | 0.0396 | 32% |
| Po–F | 4.026 | 1 | 0.0040 | 0.0064 | 0.0104 | 0.0148 | 0.0217 | 0.0286 | 21% |
| Po–F | 4.032 | 1 | 0.0067 | 0.0132 | 0.0236 | 0.0344 | 0.0510 | 0.0678 | 19% |
| Po–F | 4.062 | 1 | 0.0054 | 0.0079 | 0.0131 | 0.0188 | 0.0275 | 0.0364 | 28% |
| Zr–Po | 2.905 | 1 | 0.0016 | 0.0022 | 0.0035 | 0.0051 | 0.0074 | 0.0098 | 80% |
| Zr–Po | 2.921 | 1 | 0.0016 | 0.0024 | 0.0040 | 0.0057 | 0.0083 | 0.0110 | 75% |
| Zr–Po | 2.987 | 1 | 0.0018 | 0.0026 | 0.0044 | 0.0063 | 0.0093 | 0.0123 | 67% |
| Zr–Po | 2.987 | 1 | 0.0020 | 0.0033 | 0.0057 | 0.0084 | 0.0124 | 0.0164 | 68% |
| Zr–Po | 2.996 | 1 | 0.0018 | 0.0027 | 0.0045 | 0.0065 | 0.0096 | 0.0127 | 65% |
| Zr–Po | 3.019 | 1 | 0.0021 | 0.0036 | 0.0063 | 0.0092 | 0.0136 | 0.0180 | 69% |
| Zr–Po | 3.020 | 1 | 0.0017 | 0.0027 | 0.0046 | 0.0066 | 0.0097 | 0.0129 | 76% |
| Zr–Po | 3.038 | 1 | 0.0018 | 0.0029 | 0.0049 | 0.0071 | 0.0104 | 0.0138 | 76% |
| Zr–Po | 3.043 | 1 | 0.0021 | 0.0037 | 0.0065 | 0.0095 | 0.0140 | 0.0186 | 62% |
| Zr–Po | 3.055 | 1 | 0.0022 | 0.0041 | 0.0073 | 0.0107 | 0.0158 | 0.0210 | 52% |
| Zr–Po | 3.064 | 1 | 0.0020 | 0.0031 | 0.0053 | 0.0077 | 0.0113 | 0.0150 | 71% |
| Zr–Po | 3.066 | 1 | 0.0020 | 0.0031 | 0.0053 | 0.0077 | 0.0113 | 0.0150 | 63% |
| Zr–Po | 3.071 | 1 | 0.0019 | 0.0029 | 0.0049 | 0.0071 | 0.0105 | 0.0139 | 62% |
| Zr–Po | 3.074 | 1 | 0.0021 | 0.0036 | 0.0063 | 0.0092 | 0.0136 | 0.0180 | 59% |
| Zr–Po | 3.076 | 1 | 0.0021 | 0.0033 | 0.0057 | 0.0083 | 0.0123 | 0.0163 | 84% |
| Zr–Po | 3.088 | 1 | 0.0020 | 0.0030 | 0.0051 | 0.0074 | 0.0109 | 0.0144 | 61% |
| Zr–Po | 3.096 | 1 | 0.0019 | 0.0029 | 0.0049 | 0.0071 | 0.0104 | 0.0138 | 77% |
| Zr–Po | 3.115 | 1 | 0.0023 | 0.0040 | 0.0071 | 0.0105 | 0.0155 | 0.0206 | 53% |
| Zr–Po | 3.134 | 1 | 0.0020 | 0.0032 | 0.0056 | 0.0081 | 0.0120 | 0.0160 | 62% |
| Zr–Po | 3.140 | 1 | 0.0024 | 0.0044 | 0.0080 | 0.0118 | 0.0175 | 0.0232 | 52% |
| Zr–Po | 3.166 | 1 | 0.0020 | 0.0032 | 0.0056 | 0.0081 | 0.0120 | 0.0159 | 77% |
| Zr–Po | 3.184 | 1 | 0.0023 | 0.0044 | 0.0080 | 0.0118 | 0.0175 | 0.0232 | 58% |
| Zr–Po | 3.191 | 1 | 0.0023 | 0.0040 | 0.0072 | 0.0106 | 0.0157 | 0.0208 | 82% |
| Zr–Po | 3.207 | 1 | 0.0024 | 0.0046 | 0.0083 | 0.0122 | 0.0182 | 0.0242 | 51% |
| Zr–Po | 3.234 | 1 | 0.0027 | 0.0053 | 0.0097 | 0.0143 | 0.0212 | 0.0282 | 46% |
| Zr–Po | 3.241 | 1 | 0.0024 | 0.0047 | 0.0085 | 0.0125 | 0.0185 | 0.0246 | 54% |
| Po–Po | 3.366 | 1 | 0.0080 | 0.0331 | 0.0656 | 0.0983 | 0.1473 | 0.1964 | −40% |

Where a shell is narrow, a measurement sees its thermal σ² and the static variance of its lengths added together. By kind, and split at any gap of over 0.2 Å, these are:

| Pair | Contacts in the primitive cell | Mean length (Å) | Static variance (Å²) | Thermal σ² at 20 K (Å²) | At 300 K | Range of lengths (Å) | Range of σ² at 300 K |
| --- | --- | --- | --- | --- | --- | --- | --- |
| F–F | 80 | 2.664 | 0.0311 | 0.0061 | 0.0130 | 2.325 to 3.117 | 0.0055 to 0.0270 |
| Zr–F | 50 | 2.146 | 0.0092 | 0.0030 | 0.0054 | 1.981 to 2.419 | 0.0025 to 0.0235 |
| Po–F | 40 | 3.493 | 0.0710 | 0.0048 | 0.0167 | 3.065 to 4.062 | 0.0075 to 0.0344 |
| Zr–Po | 26 | 3.081 | 0.0075 | 0.0021 | 0.0088 | 2.905 to 3.241 | 0.0051 to 0.0143 |
| Po–Po | 1 | 3.366 | 0.0000 | 0.0080 | 0.0983 | 3.366 to 3.366 | 0.0983 to 0.0983 |

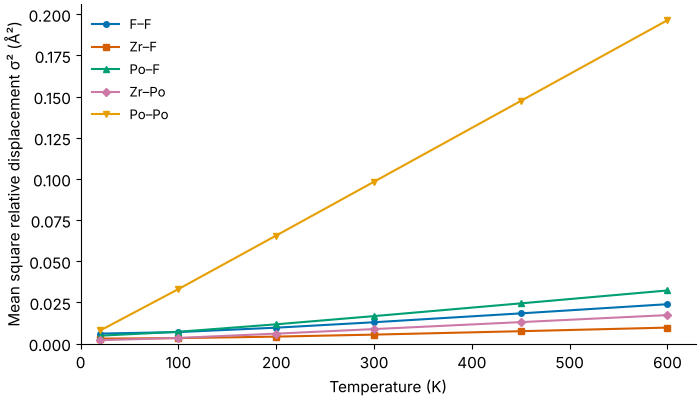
The mean σ² of each kind of near contact in S1. A stiff bond has a small value that rises slowly.

#### Pair distribution

Every pair within 13.5 Å adds a Gaussian of variance σ² at its distance. With ρᵢⱼ(r) the pairs of two elements per Å and per atom, each counted from both of its atoms, ρ the atoms per Å³ and w an element's weight, G(r) = Σ wᵢ·wⱼ·ρᵢⱼ(r)/(⟨w⟩²·r) − 4πr·ρ. Here ρ = 1/19.938. For X-rays w is taken as the atomic number. At 300 K, in 1/Å²:

| r (Å) | X-rays |
| --- | --- |
| 1.20 | −0.76 |
| 1.30 | −0.82 |
| 1.40 | −0.88 |
| 1.50 | −0.95 |
| 1.60 | −1.01 |
| 1.70 | −1.07 |
| 1.80 | −1.13 |
| 1.90 | −1.14 |
| 2.00 | −0.47 |
| 2.10 | 0.50 |
| 2.20 | −0.41 |
| 2.30 | −1.03 |
| 2.40 | −1.19 |
| 2.50 | −1.25 |
| 2.60 | −1.37 |
| 2.70 | −1.47 |
| 2.80 | −1.22 |
| 2.90 | 0.25 |
| 3.00 | 2.45 |
| 3.10 | 3.02 |
| 3.20 | 1.35 |
| 3.30 | −0.28 |
| 3.40 | −1.00 |
| 3.50 | −0.99 |
| 3.60 | −0.65 |
| 3.70 | 0.25 |
| 3.80 | 1.94 |
| 3.90 | 3.46 |
| 4.00 | 2.80 |
| 4.10 | 0.94 |
| 4.20 | −0.28 |
| 4.30 | −0.79 |
| 4.40 | −0.86 |
| 4.50 | −0.95 |
| 4.60 | −0.93 |
| 4.70 | −0.80 |
| 4.80 | −0.88 |
| 4.90 | −0.61 |
| 5.00 | −0.03 |
| 5.10 | 0.19 |
| 5.20 | 0.16 |
| 5.30 | 0.24 |
| 5.40 | 0.36 |
| 5.50 | 0.39 |
| 5.60 | 0.21 |
| 5.70 | −0.01 |
| 5.80 | −0.10 |
| 5.90 | −0.08 |
| 6.00 | 0.02 |
| 6.10 | −0.27 |
| 6.20 | −0.62 |
| 6.30 | −0.54 |
| 6.40 | −0.29 |
| 6.50 | −0.19 |
| 6.60 | −0.04 |
| 6.70 | 0.11 |
| 6.80 | −0.01 |
| 6.90 | −0.30 |
| 7.00 | −0.58 |
| 7.10 | −0.90 |
| 7.20 | −1.13 |
| 7.30 | −1.10 |
| 7.40 | −0.78 |
| 7.50 | −0.17 |
| 7.60 | 0.62 |
| 7.70 | 1.60 |
| 7.80 | 2.57 |
| 7.90 | 2.37 |
| 8.00 | 1.03 |

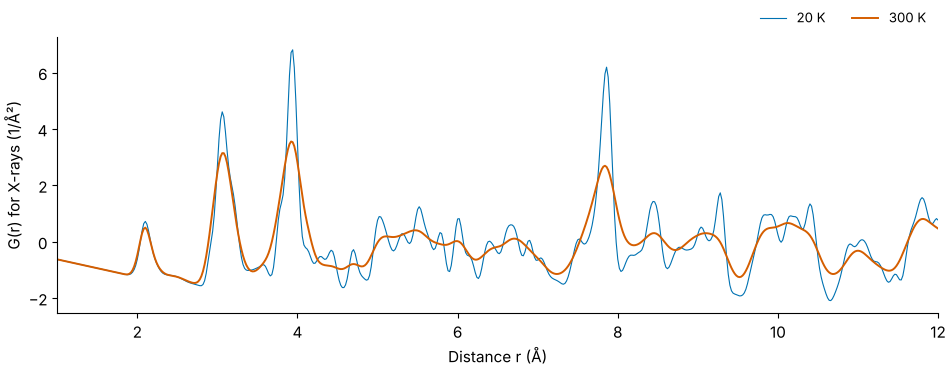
The reduced pair distribution function of S1 at 20 and 300 K, weighted for X-rays. The peaks' widths come from harmonic vibration alone, with no instrument's blur.

#### Kinetic energies and isotopes

An atom's kinetic energy K is half of its share of every mode's energy, and its mean force constant is its mass times its mean square angular frequency. K exceeds the classical 3kT/2 by an amount that, when hot, goes as the force constant over the mass, so among one element's sites the stiffest draws the heavy isotopes most. Modes too soft to count elsewhere are given their classical energy here. For a nominal isotope one unit heavier than the element's mean mass m, whether or not it has one, ln β = (K/kT − 3/2)/(m + 1), to first order in the mass. For the first site below at 300 K that is (46.950/25.852 − 1.5)/(19.00 + 1) = 15.81×10⁻³. Between two phases at equilibrium the difference of their 1000 ln β is the vibrational part of the fractionation, per thousand. In the heaviest elements the nucleus's size matters more.

| Element | Atoms | Nearest neighbour (Å) | K at 20 K (meV) | K at 300 K | K at 600 K | Force constant (N/m) | 1000 ln β at 300 K | At 600 K |
| --- | --- | --- | --- | --- | --- | --- | --- | --- |
| F | 1 | 2.060 | 29.667 | 46.950 | 81.828 | 131 | 15.81 | 4.13 |
| F | 1 | 2.075 | 30.506 | 47.708 | 82.263 | 145 | 17.27 | 4.55 |
| F | 1 | 1.996 | 27.654 | 46.462 | 81.609 | 125 | 14.86 | 3.92 |
| F | 1 | 2.126 | 27.361 | 45.937 | 81.292 | 114 | 13.85 | 3.61 |
| F | 1 | 2.051 | 25.234 | 45.189 | 80.905 | 102 | 12.40 | 3.24 |
| F | 1 | 2.093 | 27.210 | 46.043 | 81.360 | 117 | 14.05 | 3.68 |
| F | 1 | 2.080 | 29.537 | 46.822 | 81.756 | 128 | 15.56 | 4.06 |
| F | 1 | 2.091 | 27.201 | 45.738 | 81.173 | 110 | 13.46 | 3.50 |
| F | 1 | 2.119 | 26.616 | 45.739 | 81.183 | 111 | 13.46 | 3.51 |
| F | 1 | 2.080 | 29.685 | 47.327 | 82.074 | 139 | 16.54 | 4.37 |
| F | 1 | 2.156 | 31.413 | 47.760 | 82.254 | 144 | 17.37 | 4.54 |
| F | 1 | 2.061 | 25.650 | 45.652 | 81.168 | 111 | 13.30 | 3.49 |
| F | 1 | 2.058 | 26.851 | 45.774 | 81.209 | 112 | 13.53 | 3.53 |
| F | 1 | 2.061 | 29.910 | 47.671 | 82.260 | 145 | 17.20 | 4.55 |
| F | 1 | 1.981 | 27.270 | 46.480 | 81.637 | 126 | 14.90 | 3.95 |
| F | 1 | 2.071 | 29.361 | 47.434 | 82.134 | 141 | 16.74 | 4.43 |
| F | 1 | 2.124 | 30.455 | 47.235 | 81.971 | 135 | 16.36 | 4.27 |
| F | 1 | 2.206 | 29.714 | 46.753 | 81.707 | 127 | 15.42 | 4.01 |
| F | 1 | 2.112 | 28.784 | 46.440 | 81.546 | 122 | 14.82 | 3.86 |
| F | 1 | 2.097 | 26.504 | 45.433 | 81.010 | 105 | 12.87 | 3.34 |
| F | 1 | 2.110 | 28.035 | 46.366 | 81.516 | 121 | 14.68 | 3.83 |
| F | 1 | 2.107 | 27.705 | 46.043 | 81.348 | 116 | 14.05 | 3.67 |
| F | 1 | 2.218 | 30.334 | 47.259 | 81.993 | 136 | 16.40 | 4.29 |
| F | 1 | 2.078 | 29.517 | 47.338 | 82.068 | 139 | 16.56 | 4.36 |
| Zr | 1 | 2.394 | 15.552 | 41.059 | 78.710 | 168 | 0.96 | 0.24 |
| Zr | 1 | 2.061 | 20.714 | 43.214 | 79.848 | 335 | 1.86 | 0.48 |
| Zr | 1 | 2.060 | 22.933 | 44.227 | 80.385 | 415 | 2.29 | 0.59 |
| Zr | 1 | 1.996 | 19.243 | 43.041 | 79.778 | 326 | 1.79 | 0.47 |
| Zr | 1 | 2.125 | 15.502 | 41.342 | 78.866 | 191 | 1.08 | 0.27 |
| Zr | 1 | 2.381 | 15.437 | 41.035 | 78.699 | 166 | 0.95 | 0.24 |
| Zr | 1 | 2.080 | 20.436 | 43.049 | 79.757 | 322 | 1.79 | 0.46 |
| Zr | 1 | 2.058 | 22.298 | 43.920 | 80.220 | 390 | 2.16 | 0.56 |
| Zr | 1 | 1.981 | 19.062 | 43.031 | 79.776 | 326 | 1.78 | 0.47 |
| Zr | 1 | 2.091 | 15.677 | 41.430 | 78.916 | 198 | 1.11 | 0.29 |
| Po | 1 | 2.987 | 7.710 | 39.368 | 77.853 | 98 | not calculated | not calculated |
| Po | 1 | 2.987 | 8.129 | 39.427 | 77.882 | 108 | not calculated | not calculated |
| Po | 1 | 3.020 | 7.563 | 39.371 | 77.854 | 99 | not calculated | not calculated |
| Po | 1 | 3.043 | 7.573 | 39.353 | 77.845 | 96 | not calculated | not calculated |
| Po | 1 | 2.996 | 7.714 | 39.373 | 77.855 | 99 | not calculated | not calculated |
| Po | 1 | 3.076 | 7.028 | 39.274 | 77.805 | 83 | not calculated | not calculated |
| Po | 1 | 2.905 | 8.181 | 39.474 | 77.906 | 116 | not calculated | not calculated |
| Po | 1 | 3.074 | 7.363 | 39.321 | 77.829 | 91 | not calculated | not calculated |

### Limits

As a test, six supercells were drawn from the harmonic phonons' own distribution of displacements, with zero-point motion. This is the rms force that the harmonic constants miss in them, as a share of the whole, at the first of 100, 300 and 600 K where it passes 40%. A large share need not shift an element's mean frequency much.

| T (K) | All atoms of S1 | F | Zr | Po |
| --- | --- | --- | --- | --- |
| 600 | 39% | 35% | 40% | 48% |

The motion is harmonic, so the peaks are symmetric. These values have no error bar of their own. With the force constants interpolated between the supercell's own wave vectors, S1 has imaginary modes down to 0.31i THz, which are left out of any sum that meets them. At q = (1/2, 1/2, 0) in the conventional cell's reciprocal axes, interpolation gives 0.31i THz, and a supercell that holds that wave vector gives 0.24i THz. So the potential has a weak instability there, and values that hang on the lowest modes are unsure. For Po in S1 48% of the rms force isn't harmonic at 600 K, so that element's motion is rough from there. No separate long-range electric term is added to the phonons, so the splitting of longitudinal from transverse optical modes is missing at Γ and rough near it. The F–F shell has no clear end, as the next distance after 3.117 Å is 3.235 Å. A shell ends at the widest gap in its distances that begins within 1.35 times the shortest. For loose contacts a small change of structure can move that end far, so their counts and means can't be compared between polymorphs. The F–F contacts stop at 3.117 Å, and the next is at 3.235 Å. The Po–F contacts stop at 4.062 Å, and the next is at 4.258 Å. No neutron scattering length is tabulated for Po in pymatgen, so no G(r) is given for neutrons.

## Optical properties of Zr5Po4F12 in polymorph S1

It is one ordered structure, in space group P1.

#### Set-up

The cell has 42 atoms, and these vectors in Å, which fix the axes x, y and z and all fractional coordinates: a₁ = (7.7769, 0.0000, 0.0000); a₂ = (-2.3170, 7.5259, 0.0000); a₃ = (-3.1325, -2.7691, 14.1764). The ground state is that of r²SCAN+rVV10 in VASP, at 600 eV on a 3×3×2 mesh, with 432 valence electrons.

```
       N       E                     dE             d eps       ncg     rms          rms(c)
DAV:   1    -0.909100186636E+03   -0.90910E+03   -0.19301E+01  7504   0.172E+01    0.464E+00
DAV:   2    -0.908390667930E+03    0.70952E+00   -0.22944E+00  8608   0.124E+01    0.185E+00
DAV:   3    -0.908383425021E+03    0.72429E-02   -0.62811E-01  9216   0.294E+00    0.102E+00
DAV:   4    -0.908380621092E+03    0.28039E-02   -0.82299E-02  9008   0.171E+00    0.439E-01
DAV:   5    -0.908380195885E+03    0.42521E-03   -0.20982E-02  9144   0.620E-01    0.128E-01
DAV:   6    -0.908380545468E+03   -0.34958E-03   -0.45033E-03  9336   0.300E-01    0.957E-02
DAV:   7    -0.908380549641E+03   -0.41725E-05   -0.11227E-03  8432   0.169E-01    0.294E-02
DAV:   8    -0.908380564781E+03   -0.15141E-04   -0.22326E-04  6352   0.552E-02    0.109E-02
DAV:   9    -0.908380571264E+03   -0.64829E-05   -0.49473E-05  4312   0.383E-02
   1 F= -.90838057E+03 E0= -.90838057E+03  d E =-.250620E-36
```

Its density was then held while many empty bands were found on other meshes. ε₂ is the sum of the squared dipoles of all the vertical transitions at each energy, broadened by Gaussians of 0.1 eV, since tetrahedra need too much memory in so large a cell. This treats electrons and holes as independent, so it has no excitons, no local fields and no transitions that need a phonon. These are the optical run's main settings.

```
ENCUT = 600
NBANDS = 452
ISMEAR = 0
SIGMA = 0.1
METAGGA = R2SCAN
LUSE_VDW = True
BPARAM = 11.95
CPARAM = 0.0093
ICHARG = 11
LOPTICS = True
OMEGAMAX = 120
NEDOS = 12001
CSHIFT = 1e-06
```

#### Convergence

Both meshes are moved off Γ by half a step, along each axis that has more than one point. A point that lies right on a light band's edge gives that edge too much weight. Here the edge isn't at Γ, so the mesh whose least direct gap is nearer the true one may overshoot, and the other fall short.

On the 2×2×1 mesh VASP's real part begins with the static tensor:

```
  frequency dependent      REAL DIELECTRIC FUNCTION (independent particle, no local field effects) density-density
     E(ev)        X           Y           Z
    0.000000    6.414580    7.860651    7.759460
```

On the 3×3×2 mesh VASP's real part begins with the static tensor:

```
  frequency dependent      REAL DIELECTRIC FUNCTION (independent particle, no local field effects) density-density
     E(ev)        X           Y           Z
    0.000000    6.622959    8.429497    7.843611
```

| Mesh | Distinct points | Bands | Complete to (eV) | Least direct gap (eV) | ε₁(0) along x | Along y | Along z | Mean |
| --- | --- | --- | --- | --- | --- | --- | --- | --- |
| 2×2×1 | 2 | 456 | 22.15 | 1.038 | 6.412 | 7.856 | 7.755 | 7.341 |
| 3×3×2 | 9 | 464 | 22.47 | 0.827 | 6.619 | 8.422 | 7.838 | 7.626 |

A run is complete up to its top band's lowest level, measured from the valence top. VASP rounds the number of bands up to suit its processors, so two meshes can have unlike numbers. The finer mesh is the one used from here on. As a check, the static limit was also summed directly from the dipoles at the mesh's points, as ε = 1 + (8π e²/V) Σ w r²/ΔE, where r² is the squared dipole as a mean over x, y and z, with e² = 14.400 eV Å, V = 829.72 Å³ and w each point's weight with its spins. That gives 7.627, against 7.632 from VASP. Up to 20 eV, where both runs are complete, this sum is 7.136 on the coarser mesh and 7.416 on the finer. The table shows how this sum and the oscillator strengths build up with the transitions' energy.

| Up to (eV) | ε₁(0) so far | Electrons' worth of strength |
| --- | --- | --- |
| 1 | 1.057 | 0.03 |
| 2 | 2.342 | 1.92 |
| 3 | 3.593 | 6.61 |
| 4 | 4.812 | 15.57 |
| 5 | 5.605 | 25.05 |
| 6 | 6.007 | 32.26 |
| 7 | 6.232 | 37.96 |
| 8 | 6.447 | 45.29 |
| 10 | 6.908 | 67.59 |
| 12 | 7.183 | 87.22 |
| 14 | 7.293 | 98.14 |
| 16 | 7.349 | 105.65 |
| 18 | 7.387 | 112.32 |
| 20 | 7.416 | 118.62 |
| 22 | 7.443 | 125.77 |
| 24 | 7.469 | 134.05 |
| 26 | 7.492 | 142.74 |
| 28 | 7.513 | 151.87 |
| 30 | 7.529 | 159.84 |
| all | 7.627 | 238.87 |

A complete set of bands would give about the cell's 432 electrons, so 193 are missing, all in transitions above 22.47 eV. One electron's strength at the energy ΔE adds (4π e² ħ²/mV)/ΔE² = 1.66 eV²/ΔE² to the static permittivity. So the permittivity here is too low, by at most 193 × 1.66/22.47² = 0.64, and by less as far as those transitions lie higher.

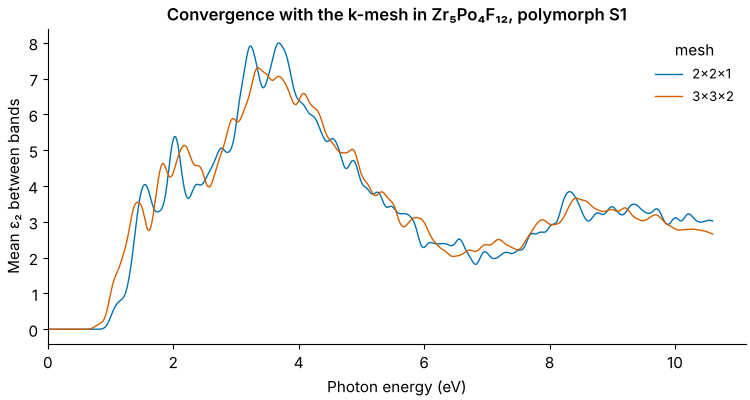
The mean ε₂ of transitions between bands on each k-mesh, as calculated, with no shift and no further smoothing.

#### The gap

The band edges were sought on the finer mesh and in a further run at the held density, at Γ and at the band edges' own points. These are VASP's levels in eV round the gap, where the edges and the least direct gap lie.

```
 k-point     2 :       0.0000    0.0000    0.5000
  band No.  band energies     occupation
    215       3.7702      2.00000
    216       3.9052      2.00000
    217       4.5070      0.00000
    218       4.7451      0.00000
```

So r²SCAN+rVV10 has the valence top at (0, 0, 0.5) and the conduction bottom at (0, 0, 0.5), and its gap is 4.5070 − 3.9052 = 0.602 eV. The least direct gap is 0.602 eV, at (0, 0, 0.5).

A semilocal functional tends to make gaps too narrow, so the levels were calculated again in the hybrid HSE06. A gap needs fewer k-points than a spectrum does. It was run at 500 eV on a 2×2×1 mesh, with the band edges' own points added at no weight where the mesh lacks them. r²SCAN was run first with the same settings and no rVV10, to give the starting orbitals and a gap to compare with.

```
 k-point     5 :       0.0000    0.0000    0.5000
  band No.  band energies     occupation
    215       3.7848      2.00000
    216       3.9168      2.00000
    217       4.5432      0.00000
    218       4.7794      0.00000
```

Its gap is 4.5432 − 3.9168 = 0.626 eV, and its least direct gap among these few points 0.626 eV. The hybrid then took these settings and cycles.

```
ENCUT = 500
NBANDS = 256
GGA = PE
LHFCALC = True
HFSCREEN = 0.20787
PRECFOCK = Fast
```

```
       N       E                     dE             d eps       ncg     rms          rms(c)
DAV:   1    -0.345457369052E+03   -0.34546E+03   -0.15725E+01  3744   0.128E+01    0.341E+00
DAV:   2    -0.345617918323E+03   -0.16055E+00   -0.87708E-01  4736   0.477E+00    0.286E+00
DAV:   3    -0.345626011873E+03   -0.80935E-02   -0.83260E-02  4720   0.156E+00    0.228E+00
DAV:   4    -0.345640718881E+03   -0.14707E-01   -0.35046E-02  3936   0.653E-01    0.179E+00
DAV:   5    -0.345651562347E+03   -0.10843E-01   -0.11073E-02  3248   0.377E-01    0.140E+00
DAV:   6    -0.345659319972E+03   -0.77576E-02   -0.49678E-03  2480   0.287E-01    0.110E+00
DAV:   7    -0.345664840558E+03   -0.55206E-02   -0.32932E-03  2288   0.263E-01    0.864E-01
DAV:   8    -0.345668422749E+03   -0.35822E-02   -0.25398E-03  2144   0.248E-01    0.683E-01
DAV:   9    -0.345670987648E+03   -0.25649E-02   -0.17461E-03  1920   0.224E-01    0.538E-01
DAV:  10    -0.345672825109E+03   -0.18375E-02   -0.16880E-03  1856   0.217E-01    0.426E-01
DAV:  11    -0.345673999718E+03   -0.11746E-02   -0.15386E-03  2064   0.203E-01    0.346E-01
DAV:  12    -0.345674693276E+03   -0.69356E-03   -0.78610E-04  1696   0.166E-01    0.271E-01
DAV:  13    -0.345675133353E+03   -0.44008E-03   -0.59404E-04  1568   0.156E-01    0.210E-01
DAV:  14    -0.345675459531E+03   -0.32618E-03   -0.48819E-04  1568   0.147E-01
   1 F= -.34567546E+03 E0= -.34567546E+03  d E =-.124379E-70
```

These are its levels at every point that was run.

```
 k-point     1 :       0.0000    0.0000    0.0000
  band No.  band energies     occupation
    215       3.7037      2.00000
    216       3.7776      2.00000
    217       4.7229      0.00000
    218       5.0216      0.00000
 k-point     2 :       0.5000    0.0000    0.0000
  band No.  band energies     occupation
    215       3.3613      2.00000
    216       3.6885      2.00000
    217       4.7652      0.00000
    218       5.0357      0.00000
 k-point     3 :       0.0000    0.5000    0.0000
  band No.  band energies     occupation
    215       3.2774      2.00000
    216       3.5071      2.00000
    217       5.1082      0.00000
    218       5.2472      0.00000
 k-point     4 :       0.5000    0.5000    0.0000
  band No.  band energies     occupation
    215       2.9513      2.00000
    216       3.1968      2.00000
    217       5.1168      0.00000
    218       5.1913      0.00000
 k-point     5 :       0.0000    0.0000    0.5000
  band No.  band energies     occupation
    215       3.6853      2.00000
    216       3.7809      2.00000
    217       4.7183      0.00000
    218       5.0308      0.00000
```

The valence top lies at (0, 0, 0.5) and the conduction bottom at (0, 0, 0.5), so the gap is 4.7183 − 3.7809 = 0.937 eV. Among these points the least direct gap is 0.937 eV, at (0, 0, 0.5). At the same settings the hybrid thus changes the gap by +0.311 eV. Those settings, with no rVV10, a lower cutoff and fewer points, take the gap from r²SCAN+rVV10's 0.602 to 0.626 eV, which no error bar here covers. Against the gap of the spectrum's own bands, HSE06's lies 0.9374 − 0.6018 = 0.3356 eV higher. Moving all their empty levels up by that puts their least direct gap at 0.602 + 0.336 = 0.94 eV.

For an error bar both were run again on a 1×1×1 mesh. First r²SCAN, then HSE06:

```
 k-point     2 :       0.0000    0.0000    0.5000
  band No.  band energies     occupation
    215       3.7635      2.00000
    216       3.8899      2.00000
    217       4.5948      0.00000
    218       4.8149      0.00000
```

```
 k-point     1 :       0.0000    0.0000    0.0000
  band No.  band energies     occupation
    215       3.5958      2.00000
    216       3.6780      2.00000
    217       4.8330      0.00000
    218       5.1126      0.00000
 k-point     2 :       0.0000    0.0000    0.5000
  band No.  band energies     occupation
    215       3.5338      2.00000
    216       3.6370      2.00000
    217       4.8276      0.00000
    218       5.1202      0.00000
```

Here the gaps are 4.5948 − 3.8899 = 0.705 eV and 4.8276 − 3.6780 = 1.150 eV, so the hybrid's change is +0.445 eV. HSE06's gaps on the two meshes differ by |0.9374 − 1.1496| = 0.2122 eV.

Heavy atoms' orbitals make up part of the band edges, so r²SCAN was also run with spinors and spin–orbit coupling, self-consistently on a 2×2×1 mesh with the band edges' own points added. Without the coupling it gave edges that are already printed above. These are the edges with it, where each level holds one electron.

```
 k-point     1 :       0.0000    0.0000    0.0000
  band No.  band energies     occupation
    429       3.8574      1.00000
    430       3.8574      1.00000
    431       4.1793      1.00000
    432       4.1793      1.00000
    433       4.6073      0.00000
    434       4.6073      0.00000
    435       4.7959      0.00000
    436       4.7959      0.00000
 k-point     5 :       0.0000    0.0000    0.5000
  band No.  band energies     occupation
    429       3.8445      1.00000
    430       3.8445      1.00000
    431       4.1747      1.00000
    432       4.1747      1.00000
    433       4.6071      0.00000
    434       4.6072      0.00000
    435       4.8014      0.00000
    436       4.8014      0.00000
```

The gap goes from 4.5432 − 3.9168 = 0.626 eV to 4.6071 − 4.1793 = 0.428 eV, a change of -0.199 eV. Added to HSE06's gap, that gives 0.74 eV. The spectrum below leaves the coupling out.

#### Which transitions are allowed

A transition's oscillator strength along an axis is f = ΔE |r|² / (ħ²/2m), with r the dipole between its two states, read from VASP's file WAVEDER. It is added up over degenerate levels, for one spin. ħ²/2m is 3.810 eV Å². Here and below, physical constants are CODATA's. V1 is the highest filled band and C1 the lowest empty one. Here a transition counts as allowed if f reaches 0.05 along some axis, as forbidden if it stays under 0.001, and as weak in between. These are the lowest at the points of the further run, among those from at most the 11 highest filled bands to at most the 7 lowest empty ones, with r²SCAN+rVV10's own energies.

At (-0.167, 0.167, 0.25):

| ΔE (eV) | From | To | r² along x, y, z (Å²) | f along x | f along y | f along z | Kind |
| --- | --- | --- | --- | --- | --- | --- | --- |
| 0.827 | V1 (Po p 68% and Zr d 24%) | C1 (Zr d 74% and Po p 11%) | 0.0493, 0.1288, 0.0616 | 0.0107 | 0.0279 | 0.0134 | weak |
| 0.996 | V1 (Po p 68% and Zr d 24%) | C2 (Zr d 80%) | 0.3150, 0.1125, 0.0226 | 0.0823 | 0.0294 | 0.0059 | allowed |
| 1.044 | V2 (Po p 59% and Zr d 31%) | C1 (Zr d 74% and Po p 11%) | 0.0303, 0.1164, 0.2396 | 0.0083 | 0.0319 | 0.0657 | allowed |
| 1.146 | V1 (Po p 68% and Zr d 24%) | C3 (Zr d 87%) | 0.0500, 0.0038, 0.2454 | 0.0150 | 0.0011 | 0.0738 | allowed |
| 1.214 | V2 (Po p 59% and Zr d 31%) | C2 (Zr d 80%) | 0.0583, 0.1721, 0.1451 | 0.0186 | 0.0548 | 0.0462 | allowed |
| 1.219 | V1 (Po p 68% and Zr d 24%) | C4 (Zr d 85%) | 0.0219, 0.0548, 0.0157 | 0.0070 | 0.0175 | 0.0050 | weak |
| 1.270 | V1 (Po p 68% and Zr d 24%) | C5 (Zr d 84%) | 0.0022, 0.0250, 0.0635 | 0.0007 | 0.0083 | 0.0212 | weak |
| 1.364 | V2 (Po p 59% and Zr d 31%) | C3 (Zr d 87%) | 0.1493, 0.4890, 0.3129 | 0.0535 | 0.1751 | 0.1120 | allowed |
| 1.405 | V1 (Po p 68% and Zr d 24%) | C6 (Zr d 82% and F p 13%) | 0.0021, 0.0059, 0.0167 | 0.0008 | 0.0022 | 0.0062 | weak |
| 1.426 | V3 (Po p 65% and Zr d 26%) | C1 (Zr d 74% and Po p 11%) | 0.0743, 0.0019, 0.0183 | 0.0278 | 0.0007 | 0.0069 | weak |
| 1.437 | V2 (Po p 59% and Zr d 31%) | C4 (Zr d 85%) | 0.0117, 0.0417, 0.1069 | 0.0044 | 0.0157 | 0.0403 | weak |
| 1.488 | V2 (Po p 59% and Zr d 31%) | C5 (Zr d 84%) | 0.0076, 0.1280, 0.2504 | 0.0030 | 0.0500 | 0.0978 | allowed |

At (0, 0, 0.5):

| ΔE (eV) | From | To | r² along x, y, z (Å²) | f along x | f along y | f along z | Kind |
| --- | --- | --- | --- | --- | --- | --- | --- |
| 0.602 | V1 (Po p 68% and Zr d 25%) | C1 (Zr d 66% and Po p 14%) | 0.5017, 0.0099, 0.1280 | 0.0792 | 0.0016 | 0.0202 | allowed |
| 0.737 | V2 (Po p 54% and Zr d 38%) | C1 (Zr d 66% and Po p 14%) | 0.0781, 0.5974, 0.0028 | 0.0151 | 0.1155 | 0.0005 | allowed |
| 0.840 | V1 (Po p 68% and Zr d 25%) | C2 (Zr d 79%) | 0.5668, 0.0981, 0.0925 | 0.1250 | 0.0216 | 0.0204 | allowed |
| 0.975 | V2 (Po p 54% and Zr d 38%) | C2 (Zr d 79%) | 0.0487, 0.1763, 0.0678 | 0.0124 | 0.0451 | 0.0174 | weak |
| 1.053 | V1 (Po p 68% and Zr d 25%) | C3 (Zr d 88%) | 0.0174, 0.0000, 0.0241 | 0.0048 | 0.0000 | 0.0067 | weak |
| 1.056 | V3 (Po p 71% and Zr d 22%) | C1 (Zr d 66% and Po p 14%) | 0.9003, 8.3886, 0.0020 | 0.2494 | 2.3242 | 0.0006 | allowed |
| 1.066 | V1 (Po p 68% and Zr d 25%) | C4 (Zr d 85%) | 0.1011, 0.1534, 0.0001 | 0.0283 | 0.0429 | 0.0000 | weak |
| 1.116 | V1 (Po p 68% and Zr d 25%) | C5 (Zr d 84%) | 0.0002, 0.1483, 0.0401 | 0.0001 | 0.0434 | 0.0118 | weak |
| 1.188 | V2 (Po p 54% and Zr d 38%) | C3 (Zr d 88%) | 0.0291, 0.0038, 0.0022 | 0.0091 | 0.0012 | 0.0007 | weak |
| 1.201 | V2 (Po p 54% and Zr d 38%) | C4 (Zr d 85%) | 0.0000, 0.0434, 0.4619 | 0.0000 | 0.0137 | 0.1456 | allowed |
| 1.242 | V4 (Po p 66% and Zr d 27%) | C1 (Zr d 66% and Po p 14%) | 0.0051, 0.0213, 0.0005 | 0.0016 | 0.0069 | 0.0001 | weak |
| 1.251 | V2 (Po p 54% and Zr d 38%) | C5 (Zr d 84%) | 0.0468, 0.0186, 0.5928 | 0.0154 | 0.0061 | 0.1946 | allowed |

At Γ:

| ΔE (eV) | From | To | r² along x, y, z (Å²) | f along x | f along y | f along z | Kind |
| --- | --- | --- | --- | --- | --- | --- | --- |
| 0.607 | V1 (Po p 68% and Zr d 25%) | C1 (Zr d 66% and Po p 14%) | 0.3525, 0.0007, 0.0651 | 0.0562 | 0.0001 | 0.0104 | allowed |
| 0.720 | V2 (Po p 55% and Zr d 37%) | C1 (Zr d 66% and Po p 14%) | 0.1108, 0.8188, 0.0026 | 0.0209 | 0.1546 | 0.0005 | allowed |
| 0.837 | V1 (Po p 68% and Zr d 25%) | C2 (Zr d 79%) | 0.6926, 0.0322, 0.0439 | 0.1521 | 0.0071 | 0.0096 | allowed |
| 0.949 | V2 (Po p 55% and Zr d 37%) | C2 (Zr d 79%) | 0.0373, 0.2535, 0.0133 | 0.0093 | 0.0631 | 0.0033 | allowed |
| 1.046 | V1 (Po p 68% and Zr d 25%) | C3 (Zr d 85%) | 0.0259, 0.1938, 0.0511 | 0.0071 | 0.0532 | 0.0140 | allowed |
| 1.074 | V3 (Po p 70% and Zr d 23%) | C1 (Zr d 66% and Po p 14%) | 0.7811, 7.3621, 0.0038 | 0.2202 | 2.0755 | 0.0011 | allowed |
| 1.084 | V1 (Po p 68% and Zr d 25%) | C4 (Zr d 86%) | 0.0005, 0.0155, 0.0014 | 0.0001 | 0.0044 | 0.0004 | weak |
| 1.141 | V1 (Po p 68% and Zr d 25%) | C5 (Zr d 84%) | 0.0157, 0.0571, 0.0250 | 0.0047 | 0.0171 | 0.0075 | weak |
| 1.158 | V2 (Po p 55% and Zr d 37%) | C3 (Zr d 85%) | 0.1049, 0.0005, 0.9159 | 0.0319 | 0.0002 | 0.2783 | allowed |
| 1.196 | V2 (Po p 55% and Zr d 37%) | C4 (Zr d 86%) | 0.0042, 0.0053, 0.0045 | 0.0013 | 0.0017 | 0.0014 | weak |
| 1.246 | V4 (Po p 66% and Zr d 27%) | C1 (Zr d 66% and Po p 14%) | 0.0097, 0.0152, 0.0008 | 0.0032 | 0.0050 | 0.0003 | weak |
| 1.253 | V2 (Po p 55% and Zr d 37%) | C5 (Zr d 84%) | 0.0123, 0.0001, 0.2703 | 0.0040 | 0.0000 | 0.0889 | allowed |

The lowest transition, at (0, 0, 0.5), goes from Po p 68% and Zr d 25% to Zr d 66% and Po p 14%. It is allowed, with f = 0.079 along x.

#### The spectrum

These are rows of VASP's imaginary part, every 0.1 eV and then every 0.5, on the 3×3×2 mesh, from just under the gap, before any shift.

```
  frequency dependent IMAGINARY DIELECTRIC FUNCTION (independent particle, no local field effects) density-density
     E(ev)      X         Y         Z
    0.400000    0.000000    0.000000    0.000000
    0.500000    0.000002    0.000005    0.000002
    0.600000    0.000468    0.001223    0.000407
    0.700000    0.016913    0.043958    0.014264
    0.800000    0.099662    0.221656    0.072995
    0.900000    0.392075    0.309361    0.202145
    1.000000    1.099029    0.957795    0.939916
    1.100000    1.117560    2.150558    1.426297
    1.200000    1.179581    3.394509    1.655997
    1.300000    1.475630    3.728900    3.149454
    1.400000    1.678608    4.766413    4.007955
    1.500000    1.639821    6.131655    2.426313
    1.600000    1.424442    5.179261    1.822150
    1.700000    1.631562    5.930831    2.801124
    1.800000    2.276243    6.764598    4.285681
    1.900000    2.266071    5.647610    5.347162
    2.000000    2.303873    5.055623    5.838484
    2.100000    2.932716    5.246975    6.551941
    2.200000    3.173403    5.512385    6.605066
    2.300000    2.544279    5.676896    5.912508
    2.400000    2.405858    6.059435    5.267860
    2.500000    2.673537    5.023280    5.018519
    2.600000    3.486283    4.098285    4.554686
    2.700000    4.413077    4.546276    4.661239
    2.800000    4.270953    5.547165    5.433254
    2.900000    4.372326    6.962961    5.928312
    3.000000    4.333764    7.068680    6.003827
    3.100000    4.409531    7.245928    6.194571
    3.200000    4.647822    8.157768    6.680023
    3.300000    4.975878    9.559022    7.087912
    3.400000    5.005270    9.182668    7.441098
    3.500000    5.471313    8.179970    7.669146
    3.600000    6.134561    7.557605    7.236910
    3.700000    6.935069    6.980627    7.257194
    3.800000    6.923598    6.235923    7.333478
    3.900000    6.484981    5.664978    6.978328
    4.000000    6.263572    5.696465    7.125887
    4.100000    6.293054    5.612277    7.722932
    4.200000    6.210785    5.308304    7.246784
    4.300000    6.444273    5.276185    6.586016
    4.400000    6.118854    5.206993    5.590367
    4.500000    5.564526    5.206864    5.105250
    4.600000    5.636896    4.892410    4.630941
    4.700000    5.609243    4.423770    4.692230
    4.800000    5.771764    4.393745    4.805268
    4.900000    5.607550    4.729929    4.561298
    5.000000    4.711585    4.154704    3.988730
    5.100000    4.557118    3.592382    3.956024
    5.200000    4.474163    3.191131    3.619784
    5.300000    4.893893    3.067932    3.468055
    5.400000    4.645385    2.944418    3.599563
    5.500000    4.249546    2.847329    3.467524
    5.600000    3.605138    2.593305    2.882378
    5.700000    3.442713    2.295543    2.928077
    5.800000    3.667669    2.158433    3.417203
    5.900000    3.691665    2.137855    3.511137
    6.000000    3.389541    2.164482    3.409468
    6.100000    2.968910    2.040597    2.818789
    6.200000    2.740422    1.933490    2.425764
    6.300000    2.574039    1.931961    2.202269
    6.400000    2.562376    1.564327    2.101990
    6.500000    2.851322    1.441411    1.832322
    6.600000    2.761629    1.666187    1.833998
    6.700000    2.633812    1.815459    2.142325
    6.800000    2.463620    1.795053    2.302997
    6.900000    2.444002    1.814085    2.518823
    7.000000    2.431814    2.053519    2.595751
    7.100000    2.498745    2.127043    2.643854
    7.200000    2.861516    1.969189    2.672551
    7.300000    2.668665    2.177709    2.290508
    7.400000    2.486235    2.062568    2.295372
    7.500000    2.326363    2.119142    2.185968
    7.600000    2.342135    2.531008    2.367672
    7.700000    2.622056    2.658738    2.822206
    7.800000    2.685561    3.195909    3.023217
    7.900000    2.775719    3.303468    3.096446
    8.000000    2.727091    3.049855    2.979231
    8.100000    2.707472    3.092350    2.983756
    8.200000    2.744921    3.253139    3.195629
    8.300000    2.892195    3.913327    3.375678
    8.400000    3.167826    4.387240    3.381221
    8.500000    3.411581    4.315995    3.139632
    8.600000    3.573497    4.044422    3.045547
    8.700000    3.505053    3.733143    2.979011
    8.800000    3.240526    3.645373    3.087050
    8.900000    3.251656    3.416786    3.229987
    9.000000    3.487252    3.246233    3.271546
    9.100000    3.522589    3.265576    3.111718
    9.200000    3.452059    3.530116    3.154372
    9.300000    3.178300    3.461934    3.070130
    9.400000    3.069858    3.256275    2.954570
    9.500000    3.188286    3.062866    2.834997
    9.600000    3.463658    2.955357    2.916852
    9.700000    3.528879    2.861911    3.171813
    9.800000    3.251043    2.831347    3.115623
    9.900000    3.056517    2.767071    2.906527
   10.000000    2.867296    2.792244    2.750384
   10.100000    2.887475    2.738911    2.695757
   10.200000    3.067936    2.647876    2.652368
   10.300000    3.132235    2.571841    2.661758
   10.400000    3.116425    2.516558    2.668038
   10.500000    3.025531    2.507501    2.674096
   10.600000    2.774843    2.653922    2.566582
   11.000000    2.509186    2.383766    2.338792
   11.500000    2.109608    1.920883    1.998408
   12.000000    1.655782    1.584967    1.657572
   12.500000    1.332933    1.389342    1.200281
   13.000000    1.055559    1.209164    0.938195
   13.500000    0.902645    0.904569    0.885371
   14.000000    0.756947    0.723597    0.749366
   14.500000    0.643325    0.650574    0.682249
   15.000000    0.668713    0.637597    0.660093
   15.500000    0.589638    0.625701    0.646165
   16.000000    0.565261    0.576552    0.630376
   16.500000    0.527306    0.526158    0.547665
   17.000000    0.489667    0.491530    0.520935
   17.500000    0.457449    0.467733    0.482016
   18.000000    0.455401    0.448252    0.456521
   18.500000    0.437984    0.428713    0.458936
   19.000000    0.442244    0.442051    0.433384
   19.500000    0.405555    0.449215    0.410963
   20.000000    0.437972    0.434048    0.424424
   20.500000    0.443023    0.464857    0.436524
   21.000000    0.437063    0.442914    0.430652
   21.500000    0.450366    0.457812    0.445787
   22.000000    0.452530    0.492932    0.448083
```

Every transition under 30 eV was moved up by the 0.336 eV that brings the gap to HSE06's, with its dipole kept, and ε₁ was found again. That takes the mean static permittivity from 7.63 to 6.99, with principal values from 6.01 to 7.77.

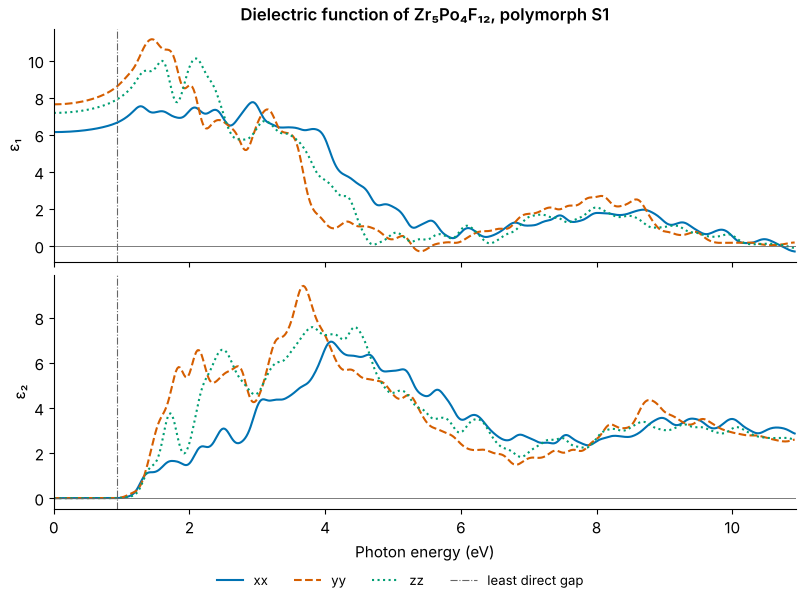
The real (top) and imaginary (bottom) diagonal parts of the dielectric tensor from independent transitions in r²SCAN+rVV10, moved up by 0.34 eV to HSE06's gap, smoothed by 0.05 eV.

The table gives the tensor that results, in the axes above, each value as a mean over 0.02 eV. The complex index is n + ik = √ε, the absorption coefficient is α = 4πk/λ, and the reflectance face on is |(√ε − 1)/(√ε + 1)|². In the table n, k and α are those of the mean of the tensor's diagonal, and R is the mean over its three principal polarisations.

| Energy (eV) | ε₁ xx | ε₁ yy | ε₁ zz | ε₁ xy | ε₁ xz | ε₁ yz | ε₂ xx | ε₂ yy | ε₂ zz | ε₂ xy | ε₂ xz | ε₂ yz | n | k | α (1/µm) | R (%) |
| --- | --- | --- | --- | --- | --- | --- | --- | --- | --- | --- | --- | --- | --- | --- | --- | --- |
| 0.0 | 6.14 | 7.64 | 7.18 | -0.45 | 0.10 | 0.00 | 0.00 | 0.00 | 0.00 | 0.00 | 0.00 | 0.00 | 2.644 | 0.000 | 0.00 | 20.3 |
| 0.1 | 6.15 | 7.65 | 7.19 | -0.45 | 0.10 | 0.00 | 0.00 | 0.00 | 0.00 | 0.00 | 0.00 | 0.00 | 2.645 | 0.000 | 0.00 | 20.3 |
| 0.2 | 6.16 | 7.68 | 7.21 | -0.46 | 0.10 | 0.00 | 0.00 | 0.00 | 0.00 | 0.00 | 0.00 | 0.00 | 2.649 | 0.000 | 0.00 | 20.3 |
| 0.3 | 6.18 | 7.72 | 7.24 | -0.46 | 0.10 | 0.00 | 0.00 | 0.00 | 0.00 | 0.00 | 0.00 | 0.00 | 2.655 | 0.000 | 0.00 | 20.4 |
| 0.4 | 6.22 | 7.78 | 7.29 | -0.47 | 0.10 | 0.00 | 0.00 | 0.00 | 0.00 | 0.00 | 0.00 | 0.00 | 2.663 | 0.000 | 0.00 | 20.5 |
| 0.5 | 6.26 | 7.86 | 7.35 | -0.48 | 0.10 | 0.00 | 0.00 | 0.00 | 0.00 | 0.00 | 0.00 | 0.00 | 2.675 | 0.000 | 0.00 | 20.7 |
| 0.6 | 6.32 | 7.97 | 7.43 | -0.50 | 0.10 | -0.01 | 0.00 | 0.00 | 0.00 | 0.00 | 0.00 | 0.00 | 2.690 | 0.000 | 0.00 | 20.9 |
| 0.7 | 6.39 | 8.10 | 7.54 | -0.52 | 0.10 | -0.01 | 0.00 | 0.00 | 0.00 | 0.00 | 0.00 | 0.00 | 2.710 | 0.000 | 0.00 | 21.1 |
| 0.8 | 6.48 | 8.28 | 7.67 | -0.55 | 0.10 | -0.01 | 0.00 | 0.00 | 0.00 | 0.00 | 0.00 | 0.00 | 2.734 | 0.000 | 0.00 | 21.5 |
| 0.9 | 6.60 | 8.51 | 7.84 | -0.58 | 0.09 | -0.02 | 0.00 | 0.00 | 0.00 | 0.00 | 0.00 | 0.00 | 2.765 | 0.000 | 0.00 | 21.9 |
| 1.0 | 6.77 | 8.83 | 8.06 | -0.63 | 0.08 | -0.03 | 0.01 | 0.02 | 0.01 | -0.01 | 0.00 | 0.00 | 2.809 | 0.002 | 0.02 | 22.4 |
| 1.1 | 7.02 | 9.25 | 8.37 | -0.69 | 0.06 | -0.05 | 0.06 | 0.15 | 0.05 | -0.05 | -0.04 | -0.02 | 2.865 | 0.015 | 0.17 | 23.2 |
| 1.2 | 7.38 | 9.67 | 8.79 | -0.69 | 0.06 | -0.06 | 0.22 | 0.27 | 0.12 | -0.06 | -0.08 | -0.04 | 2.935 | 0.034 | 0.42 | 24.1 |
| 1.3 | 7.63 | 10.54 | 9.45 | -0.86 | 0.09 | -0.07 | 0.86 | 0.62 | 0.59 | -0.02 | -0.18 | -0.11 | 3.036 | 0.113 | 1.49 | 25.3 |
| 1.4 | 7.21 | 11.15 | 9.42 | -0.94 | 0.20 | 0.05 | 1.18 | 1.69 | 1.39 | -0.23 | -0.19 | -0.19 | 3.052 | 0.233 | 3.30 | 25.6 |
| 1.5 | 7.21 | 11.16 | 9.53 | -1.01 | 0.32 | 0.16 | 1.14 | 3.00 | 1.46 | -0.22 | -0.28 | -0.03 | 3.064 | 0.304 | 4.63 | 25.9 |
| 1.6 | 7.31 | 10.54 | 10.24 | -1.26 | 0.65 | -0.05 | 1.37 | 3.67 | 2.44 | -0.46 | -0.07 | 0.00 | 3.087 | 0.404 | 6.55 | 26.4 |
| 1.7 | 7.09 | 10.67 | 9.08 | -1.21 | 0.40 | 0.06 | 1.68 | 4.32 | 4.09 | -0.97 | 0.37 | -0.19 | 3.042 | 0.553 | 9.53 | 26.5 |
| 1.8 | 6.94 | 10.03 | 7.44 | -0.77 | 0.01 | 0.19 | 1.64 | 5.84 | 3.09 | -1.21 | 0.08 | -0.06 | 2.916 | 0.604 | 11.02 | 25.4 |
| 1.9 | 6.88 | 8.20 | 8.36 | -0.50 | 0.25 | 0.13 | 1.50 | 5.57 | 1.76 | -0.95 | -0.28 | 0.02 | 2.843 | 0.518 | 9.98 | 24.6 |
| 2.0 | 7.32 | 8.89 | 9.77 | -0.81 | 0.74 | 0.04 | 1.44 | 5.31 | 2.36 | -1.09 | -0.29 | -0.01 | 2.987 | 0.508 | 10.31 | 26.1 |
| 2.1 | 7.55 | 8.11 | 10.28 | -0.38 | 1.02 | 0.17 | 2.10 | 6.73 | 3.79 | -1.59 | 0.30 | -0.15 | 3.021 | 0.696 | 14.81 | 27.7 |
| 2.2 | 7.09 | 6.28 | 9.59 | 0.12 | 0.60 | 0.23 | 2.35 | 6.23 | 5.14 | -1.24 | 0.60 | 0.11 | 2.879 | 0.794 | 17.71 | 26.9 |
| 2.3 | 7.22 | 6.43 | 8.97 | 0.05 | 0.65 | -0.02 | 2.20 | 5.03 | 5.54 | -1.17 | 0.46 | -0.10 | 2.846 | 0.748 | 17.44 | 26.0 |
| 2.4 | 7.43 | 6.84 | 8.32 | 0.42 | 0.74 | 0.51 | 2.70 | 5.17 | 6.37 | -1.03 | 0.89 | -0.24 | 2.866 | 0.828 | 20.15 | 26.8 |
| 2.5 | 6.88 | 6.75 | 7.11 | 0.23 | 0.23 | 0.63 | 3.22 | 5.50 | 6.67 | -0.60 | 1.21 | 0.40 | 2.785 | 0.920 | 23.32 | 26.7 |
| 2.6 | 6.37 | 6.40 | 6.03 | -0.03 | -0.08 | 0.11 | 2.75 | 5.64 | 6.21 | -0.75 | 0.89 | 0.67 | 2.665 | 0.913 | 24.07 | 25.6 |
| 2.7 | 6.80 | 6.11 | 5.73 | 0.01 | -0.06 | -0.18 | 2.36 | 5.90 | 5.45 | -1.07 | 0.90 | 0.39 | 2.639 | 0.866 | 23.70 | 25.2 |
| 2.8 | 7.29 | 5.02 | 5.73 | 0.55 | -0.23 | -0.21 | 2.54 | 5.56 | 5.11 | -1.10 | 0.88 | 0.16 | 2.595 | 0.849 | 24.08 | 25.0 |
| 2.9 | 7.81 | 5.47 | 5.82 | 0.67 | -0.34 | 0.06 | 3.07 | 4.18 | 4.68 | -0.59 | 0.84 | 0.00 | 2.633 | 0.755 | 22.19 | 24.1 |
| 3.0 | 7.64 | 6.68 | 6.41 | 0.49 | -0.53 | 0.21 | 4.20 | 4.32 | 4.53 | -0.32 | 0.74 | 0.36 | 2.745 | 0.792 | 24.09 | 25.2 |
| 3.1 | 6.76 | 7.34 | 6.82 | 0.05 | -0.49 | -0.23 | 4.42 | 5.15 | 5.17 | -0.20 | 0.55 | 0.51 | 2.784 | 0.882 | 27.71 | 26.3 |
| 3.2 | 6.61 | 7.39 | 6.60 | -0.12 | -0.47 | -0.33 | 4.29 | 6.46 | 5.77 | -0.69 | 0.63 | 0.08 | 2.800 | 0.984 | 31.90 | 27.3 |
| 3.3 | 6.39 | 6.35 | 6.14 | 0.16 | -0.73 | -0.02 | 4.38 | 7.18 | 6.07 | -0.77 | 0.64 | 0.04 | 2.730 | 1.077 | 36.01 | 27.7 |
| 3.4 | 6.40 | 6.12 | 6.08 | 0.07 | -0.78 | -0.01 | 4.37 | 7.12 | 6.05 | -0.76 | 0.42 | 0.31 | 2.713 | 1.077 | 37.12 | 27.6 |
| 3.5 | 6.39 | 6.06 | 5.97 | 0.07 | -0.90 | -0.28 | 4.56 | 7.75 | 6.53 | -1.00 | 0.35 | 0.28 | 2.732 | 1.150 | 40.79 | 28.5 |
| 3.6 | 6.37 | 5.49 | 5.70 | 0.29 | -1.02 | -0.21 | 4.83 | 9.05 | 6.89 | -1.47 | 0.04 | 0.12 | 2.731 | 1.267 | 46.25 | 29.8 |
| 3.7 | 6.20 | 3.39 | 5.22 | 1.20 | -0.75 | -0.18 | 5.00 | 9.56 | 7.34 | -1.48 | -0.35 | 0.20 | 2.622 | 1.392 | 52.19 | 31.0 |
| 3.8 | 6.34 | 2.02 | 4.53 | 1.51 | -0.39 | -0.30 | 5.27 | 8.54 | 7.65 | -0.70 | -0.19 | 0.25 | 2.515 | 1.423 | 54.80 | 31.4 |
| 3.9 | 6.28 | 1.67 | 3.75 | 1.30 | -0.45 | -0.41 | 5.84 | 7.67 | 7.38 | -0.33 | -0.05 | 0.14 | 2.437 | 1.429 | 56.47 | 31.1 |
| 4.0 | 5.87 | 1.23 | 3.57 | 1.25 | -0.53 | -0.42 | 6.69 | 7.27 | 7.20 | -0.17 | 0.07 | 0.09 | 2.393 | 1.474 | 59.75 | 31.5 |
| 4.1 | 4.74 | 0.91 | 3.26 | 1.11 | -0.85 | -0.57 | 7.03 | 6.47 | 7.27 | 0.06 | -0.21 | -0.01 | 2.292 | 1.511 | 62.77 | 31.3 |
| 4.2 | 4.02 | 1.01 | 2.70 | 1.04 | -0.50 | -0.52 | 6.61 | 5.82 | 7.20 | 0.16 | -0.59 | -0.33 | 2.192 | 1.493 | 63.53 | 30.2 |
| 4.3 | 3.81 | 1.37 | 2.75 | 0.86 | -0.19 | -0.24 | 6.32 | 5.63 | 6.91 | 0.42 | -0.43 | -0.37 | 2.175 | 1.445 | 62.97 | 29.0 |
| 4.4 | 3.61 | 1.20 | 2.34 | 0.38 | -0.17 | -0.23 | 6.33 | 5.75 | 7.65 | 0.33 | -0.30 | -0.30 | 2.165 | 1.519 | 67.73 | 30.0 |
| 4.5 | 3.29 | 1.02 | 1.17 | 0.46 | -0.12 | -0.11 | 6.24 | 5.40 | 7.46 | -0.19 | -0.18 | -0.41 | 2.055 | 1.548 | 70.62 | 30.3 |
| 4.6 | 3.12 | 1.09 | 0.42 | 0.97 | -0.33 | 0.05 | 6.32 | 5.28 | 6.89 | -0.07 | -0.13 | -0.27 | 1.987 | 1.551 | 72.32 | 30.6 |
| 4.7 | 2.40 | 0.96 | -0.01 | 0.85 | -0.27 | -0.08 | 6.36 | 5.24 | 5.91 | 0.41 | -0.43 | -0.17 | 1.878 | 1.554 | 74.00 | 30.5 |
| 4.8 | 2.14 | 0.81 | 0.20 | 0.62 | 0.03 | -0.04 | 5.67 | 5.20 | 5.24 | 0.36 | -0.28 | -0.39 | 1.805 | 1.487 | 72.34 | 28.9 |
| 4.9 | 2.29 | 0.43 | 0.34 | 0.58 | -0.13 | 0.24 | 5.61 | 5.04 | 4.78 | 0.44 | -0.15 | -0.30 | 1.769 | 1.453 | 72.16 | 28.4 |
| 5.0 | 2.11 | 0.33 | 0.74 | 0.39 | -0.04 | 0.30 | 5.64 | 4.56 | 4.62 | 0.39 | -0.29 | -0.02 | 1.748 | 1.413 | 71.63 | 27.3 |
| 5.1 | 1.91 | 0.51 | 0.68 | 0.46 | 0.15 | 0.05 | 5.67 | 4.33 | 4.80 | 0.30 | -0.12 | 0.11 | 1.743 | 1.414 | 73.12 | 27.2 |
| 5.2 | 1.35 | 0.53 | 0.33 | 0.41 | 0.04 | 0.01 | 5.74 | 4.60 | 4.70 | 0.40 | 0.26 | 0.08 | 1.704 | 1.472 | 77.59 | 28.3 |
| 5.3 | 0.87 | -0.14 | 0.20 | 0.40 | -0.49 | -0.21 | 5.01 | 4.46 | 4.15 | 0.29 | 0.17 | 0.08 | 1.559 | 1.456 | 78.19 | 28.4 |
| 5.4 | 1.15 | -0.33 | 0.42 | 0.47 | -0.38 | -0.19 | 4.61 | 3.82 | 3.98 | 0.43 | -0.29 | -0.19 | 1.512 | 1.369 | 74.91 | 27.0 |
| 5.5 | 1.28 | -0.19 | 0.27 | 0.38 | -0.11 | -0.01 | 4.45 | 3.30 | 3.78 | 0.47 | -0.14 | -0.22 | 1.471 | 1.307 | 72.85 | 25.6 |
| 5.6 | 1.42 | 0.08 | 0.56 | 0.32 | -0.31 | 0.07 | 4.76 | 3.10 | 3.45 | 0.61 | -0.03 | -0.12 | 1.503 | 1.254 | 71.17 | 23.9 |
| 5.7 | 0.78 | 0.14 | 0.66 | 0.08 | -0.34 | 0.00 | 4.80 | 3.01 | 3.57 | 0.56 | -0.21 | -0.02 | 1.475 | 1.285 | 74.24 | 24.3 |
| 5.8 | 0.54 | 0.22 | 0.49 | 0.05 | -0.29 | -0.08 | 4.37 | 2.86 | 3.55 | 0.42 | -0.22 | -0.09 | 1.420 | 1.265 | 74.39 | 23.9 |
| 5.9 | 0.33 | 0.15 | 0.35 | 0.05 | -0.30 | -0.01 | 3.86 | 2.73 | 3.09 | 0.36 | -0.23 | -0.14 | 1.326 | 1.217 | 72.77 | 23.1 |
| 6.0 | 0.74 | 0.21 | 0.90 | 0.05 | -0.35 | 0.03 | 3.40 | 2.38 | 2.82 | 0.33 | -0.28 | -0.06 | 1.332 | 1.076 | 65.43 | 19.6 |
| 6.1 | 1.02 | 0.45 | 1.16 | 0.14 | -0.37 | -0.06 | 3.57 | 2.18 | 3.26 | 0.28 | -0.38 | -0.05 | 1.416 | 1.061 | 65.59 | 18.9 |
| 6.2 | 0.83 | 0.68 | 0.85 | 0.17 | -0.31 | -0.06 | 3.73 | 2.11 | 3.52 | 0.41 | -0.56 | -0.10 | 1.415 | 1.103 | 69.30 | 19.5 |
| 6.3 | 0.52 | 0.80 | 0.46 | 0.05 | -0.09 | -0.09 | 3.53 | 2.16 | 3.49 | 0.46 | -0.62 | -0.15 | 1.362 | 1.123 | 71.72 | 19.9 |
| 6.4 | 0.47 | 0.78 | 0.08 | -0.03 | 0.04 | -0.01 | 3.12 | 2.11 | 3.03 | 0.41 | -0.53 | -0.21 | 1.272 | 1.083 | 70.24 | 19.3 |
| 6.5 | 0.60 | 0.88 | 0.21 | -0.09 | 0.08 | 0.03 | 2.83 | 1.96 | 2.54 | 0.40 | -0.48 | -0.17 | 1.240 | 0.986 | 64.96 | 17.0 |
| 6.6 | 0.81 | 0.95 | 0.46 | -0.17 | 0.15 | 0.04 | 2.61 | 1.97 | 2.23 | 0.27 | -0.41 | -0.18 | 1.250 | 0.907 | 60.67 | 15.0 |
| 6.7 | 1.10 | 0.89 | 0.68 | 0.00 | 0.12 | 0.07 | 2.53 | 1.71 | 2.18 | 0.17 | -0.28 | -0.15 | 1.266 | 0.844 | 57.35 | 13.3 |
| 6.8 | 1.32 | 1.28 | 0.78 | 0.07 | -0.03 | 0.04 | 2.74 | 1.42 | 1.94 | 0.36 | -0.30 | -0.16 | 1.315 | 0.774 | 53.32 | 11.6 |
| 6.9 | 1.11 | 1.67 | 1.24 | -0.10 | -0.03 | 0.09 | 2.84 | 1.59 | 1.77 | 0.43 | -0.44 | -0.21 | 1.378 | 0.749 | 52.39 | 11.4 |
| 7.0 | 1.10 | 1.74 | 1.60 | -0.20 | 0.05 | 0.15 | 2.66 | 1.79 | 2.04 | 0.33 | -0.57 | -0.19 | 1.432 | 0.756 | 53.63 | 11.9 |
| 7.1 | 1.10 | 1.75 | 1.65 | -0.16 | 0.29 | 0.20 | 2.54 | 1.79 | 2.25 | 0.29 | -0.66 | -0.17 | 1.442 | 0.762 | 54.83 | 12.2 |
| 7.2 | 1.31 | 1.93 | 1.72 | -0.25 | 0.52 | 0.27 | 2.42 | 1.78 | 2.43 | 0.33 | -0.44 | -0.07 | 1.485 | 0.745 | 54.33 | 12.5 |
| 7.3 | 1.36 | 2.11 | 1.55 | -0.36 | 0.49 | 0.17 | 2.48 | 1.96 | 2.63 | 0.19 | -0.27 | 0.02 | 1.510 | 0.780 | 57.73 | 13.4 |
| 7.4 | 1.58 | 1.98 | 1.54 | -0.22 | 0.50 | 0.13 | 2.37 | 2.17 | 2.54 | 0.02 | -0.17 | -0.05 | 1.519 | 0.778 | 58.32 | 13.1 |
| 7.5 | 1.67 | 2.00 | 1.40 | -0.12 | 0.45 | 0.23 | 2.79 | 1.96 | 2.74 | 0.16 | -0.03 | -0.05 | 1.533 | 0.814 | 61.90 | 13.9 |
| 7.6 | 1.28 | 2.22 | 1.21 | -0.20 | 0.35 | 0.23 | 2.77 | 2.12 | 2.40 | 0.19 | -0.02 | 0.10 | 1.494 | 0.813 | 62.66 | 13.8 |
| 7.7 | 1.31 | 2.14 | 1.47 | -0.27 | 0.35 | 0.11 | 2.52 | 2.14 | 2.29 | 0.21 | 0.03 | 0.16 | 1.496 | 0.774 | 60.44 | 12.9 |
| 7.8 | 1.38 | 2.42 | 1.57 | -0.39 | 0.24 | -0.02 | 2.40 | 2.05 | 2.23 | 0.10 | 0.06 | 0.10 | 1.524 | 0.730 | 57.72 | 12.3 |
| 7.9 | 1.64 | 2.65 | 1.93 | -0.31 | 0.22 | -0.03 | 2.30 | 2.41 | 2.25 | -0.01 | -0.04 | -0.02 | 1.610 | 0.721 | 57.70 | 12.5 |
| 8.0 | 1.81 | 2.61 | 2.13 | -0.35 | 0.27 | 0.03 | 2.54 | 2.59 | 2.66 | 0.02 | 0.00 | -0.09 | 1.670 | 0.778 | 63.08 | 13.9 |
| 8.1 | 1.75 | 2.77 | 1.92 | -0.41 | 0.21 | 0.15 | 2.64 | 2.97 | 2.99 | -0.13 | 0.00 | -0.11 | 1.692 | 0.847 | 69.52 | 15.3 |
| 8.2 | 1.76 | 2.33 | 1.74 | -0.30 | 0.26 | 0.24 | 2.74 | 3.34 | 3.06 | -0.28 | -0.12 | 0.01 | 1.668 | 0.914 | 75.99 | 16.2 |
| 8.3 | 1.66 | 2.09 | 1.53 | -0.11 | 0.49 | 0.18 | 2.76 | 3.13 | 3.05 | -0.32 | -0.08 | 0.12 | 1.615 | 0.923 | 77.62 | 16.2 |
| 8.4 | 1.67 | 2.18 | 1.59 | -0.02 | 0.55 | 0.11 | 2.72 | 3.09 | 2.95 | -0.17 | 0.26 | 0.15 | 1.621 | 0.901 | 76.72 | 15.8 |
| 8.5 | 1.78 | 2.36 | 1.64 | -0.14 | 0.33 | 0.05 | 2.70 | 3.13 | 3.12 | -0.14 | 0.38 | 0.19 | 1.655 | 0.901 | 77.66 | 15.8 |
| 8.6 | 1.90 | 2.59 | 1.51 | -0.13 | 0.25 | -0.07 | 2.83 | 3.64 | 3.32 | -0.29 | 0.42 | 0.12 | 1.708 | 0.956 | 83.33 | 17.2 |
| 8.7 | 1.99 | 2.15 | 1.23 | 0.01 | 0.09 | -0.02 | 3.06 | 4.29 | 3.42 | -0.35 | 0.52 | 0.02 | 1.703 | 1.054 | 92.97 | 18.9 |
| 8.8 | 1.85 | 1.47 | 0.97 | 0.17 | -0.17 | 0.02 | 3.35 | 4.36 | 3.22 | -0.28 | 0.45 | 0.03 | 1.634 | 1.114 | 99.40 | 20.0 |
| 8.9 | 1.65 | 0.97 | 1.00 | 0.21 | -0.23 | 0.02 | 3.52 | 4.19 | 3.07 | -0.15 | 0.23 | 0.07 | 1.580 | 1.137 | 102.53 | 20.5 |
| 9.0 | 1.28 | 0.76 | 1.01 | 0.13 | -0.15 | -0.05 | 3.58 | 3.78 | 3.00 | -0.06 | 0.14 | 0.05 | 1.520 | 1.137 | 103.67 | 20.4 |
| 9.1 | 1.09 | 0.72 | 1.10 | 0.12 | -0.13 | -0.01 | 3.31 | 3.69 | 3.02 | -0.14 | 0.17 | 0.00 | 1.492 | 1.119 | 103.25 | 20.0 |
| 9.2 | 1.24 | 0.58 | 1.10 | 0.20 | -0.19 | -0.02 | 3.20 | 3.50 | 3.17 | -0.13 | 0.16 | 0.03 | 1.483 | 1.109 | 103.39 | 19.9 |
| 9.3 | 1.29 | 0.59 | 0.87 | 0.27 | -0.28 | -0.01 | 3.41 | 3.30 | 3.31 | -0.03 | 0.12 | -0.04 | 1.480 | 1.129 | 106.38 | 20.5 |
| 9.4 | 1.02 | 0.73 | 0.70 | 0.19 | -0.31 | 0.05 | 3.54 | 3.22 | 3.13 | 0.07 | -0.04 | -0.01 | 1.452 | 1.136 | 108.27 | 20.7 |
| 9.5 | 0.80 | 0.77 | 0.71 | 0.15 | -0.24 | 0.04 | 3.49 | 3.46 | 3.16 | 0.07 | -0.14 | 0.03 | 1.452 | 1.160 | 111.67 | 21.1 |
| 9.6 | 0.59 | 0.40 | 0.54 | 0.10 | -0.15 | 0.01 | 3.29 | 3.52 | 3.11 | 0.07 | -0.19 | 0.03 | 1.389 | 1.191 | 115.87 | 22.1 |
| 9.7 | 0.71 | 0.23 | 0.49 | 0.10 | -0.08 | -0.01 | 3.06 | 3.31 | 2.98 | 0.01 | -0.21 | 0.01 | 1.347 | 1.157 | 113.80 | 21.4 |
| 9.8 | 0.88 | 0.15 | 0.50 | 0.18 | 0.04 | 0.03 | 3.12 | 3.11 | 2.88 | 0.00 | -0.19 | -0.04 | 1.340 | 1.134 | 112.66 | 20.9 |
| 9.9 | 0.86 | 0.17 | 0.63 | 0.23 | 0.04 | 0.08 | 3.39 | 3.00 | 2.86 | 0.09 | -0.07 | 0.01 | 1.358 | 1.135 | 113.86 | 20.9 |
| 10.0 | 0.53 | 0.17 | 0.61 | 0.19 | -0.03 | 0.05 | 3.55 | 2.90 | 3.11 | 0.19 | -0.09 | 0.07 | 1.352 | 1.179 | 119.51 | 22.0 |
| 10.1 | 0.18 | 0.17 | 0.29 | 0.09 | 0.00 | 0.02 | 3.35 | 2.85 | 3.16 | 0.22 | -0.12 | 0.05 | 1.293 | 1.207 | 123.59 | 23.0 |
| 10.2 | 0.15 | 0.17 | 0.11 | 0.03 | 0.04 | 0.02 | 3.10 | 2.78 | 2.97 | 0.20 | -0.11 | 0.09 | 1.244 | 1.185 | 122.46 | 22.7 |
| 10.3 | 0.15 | 0.18 | 0.07 | -0.01 | 0.02 | -0.06 | 2.94 | 2.78 | 2.81 | 0.17 | -0.06 | 0.10 | 1.221 | 1.164 | 121.55 | 22.3 |
| 10.4 | 0.32 | 0.10 | 0.11 | -0.01 | -0.02 | -0.11 | 2.84 | 2.77 | 2.70 | 0.13 | -0.10 | 0.02 | 1.215 | 1.140 | 120.16 | 21.7 |
| 10.5 | 0.38 | 0.05 | 0.11 | 0.00 | 0.04 | -0.06 | 3.01 | 2.67 | 2.67 | 0.14 | -0.13 | -0.05 | 1.219 | 1.143 | 121.63 | 21.8 |
| 10.6 | 0.23 | 0.04 | 0.12 | -0.04 | 0.07 | -0.03 | 3.13 | 2.60 | 2.66 | 0.11 | -0.08 | -0.04 | 1.210 | 1.155 | 124.08 | 22.2 |
| 10.7 | 0.04 | 0.06 | 0.07 | 0.00 | 0.03 | -0.04 | 3.13 | 2.53 | 2.67 | 0.08 | -0.05 | -0.06 | 1.191 | 1.166 | 126.48 | 22.7 |
| 10.8 | -0.15 | 0.12 | 0.00 | 0.01 | 0.00 | 0.03 | 3.06 | 2.49 | 2.68 | 0.14 | -0.09 | -0.11 | 1.170 | 1.174 | 128.52 | 23.0 |
| 10.9 | -0.31 | 0.19 | -0.12 | -0.05 | 0.02 | 0.09 | 2.87 | 2.59 | 2.59 | 0.13 | -0.11 | -0.04 | 1.141 | 1.176 | 129.90 | 23.5 |
| 11.0 | -0.28 | 0.06 | -0.12 | -0.05 | -0.02 | 0.06 | 2.68 | 2.76 | 2.53 | 0.11 | -0.15 | 0.00 | 1.129 | 1.178 | 131.39 | 23.8 |
| 11.5 | -0.51 | -0.44 | -0.36 | -0.07 | 0.18 | 0.04 | 2.41 | 2.13 | 2.24 | 0.05 | -0.10 | -0.01 | 0.966 | 1.170 | 136.35 | 26.1 |
| 12.0 | -0.56 | -0.43 | -0.47 | -0.07 | 0.20 | 0.06 | 2.00 | 1.81 | 1.92 | 0.12 | 0.12 | 0.03 | 0.862 | 1.108 | 134.74 | 26.7 |
| 12.5 | -0.54 | -0.34 | -0.55 | -0.11 | 0.09 | 0.02 | 1.52 | 1.51 | 1.52 | 0.02 | 0.11 | 0.04 | 0.745 | 1.016 | 128.72 | 27.1 |
| 13.0 | -0.52 | -0.33 | -0.39 | -0.08 | 0.03 | -0.02 | 1.24 | 1.30 | 1.09 | -0.04 | 0.05 | 0.06 | 0.659 | 0.920 | 121.23 | 26.9 |
| 13.5 | -0.30 | -0.32 | -0.20 | -0.02 | -0.01 | -0.02 | 1.05 | 1.12 | 0.92 | -0.03 | 0.04 | 0.01 | 0.630 | 0.818 | 111.99 | 24.2 |
| 14.0 | -0.14 | -0.18 | -0.03 | -0.03 | 0.05 | 0.02 | 0.84 | 0.86 | 0.81 | -0.02 | 0.04 | -0.01 | 0.603 | 0.695 | 98.68 | 21.1 |
| 14.5 | -0.03 | -0.02 | 0.09 | -0.03 | 0.04 | -0.01 | 0.75 | 0.68 | 0.73 | -0.01 | 0.05 | 0.00 | 0.606 | 0.595 | 87.39 | 17.5 |
| 15.0 | 0.13 | 0.17 | 0.24 | -0.01 | 0.03 | -0.01 | 0.62 | 0.68 | 0.66 | -0.01 | 0.06 | 0.03 | 0.654 | 0.498 | 75.70 | 12.5 |
| 15.5 | 0.22 | 0.25 | 0.28 | 0.00 | -0.02 | -0.01 | 0.69 | 0.66 | 0.66 | 0.00 | 0.08 | 0.03 | 0.695 | 0.481 | 75.62 | 10.5 |
| 16.0 | 0.25 | 0.29 | 0.34 | 0.00 | -0.03 | -0.02 | 0.58 | 0.61 | 0.65 | -0.01 | 0.03 | 0.00 | 0.697 | 0.438 | 71.10 | 9.3 |
| 16.5 | 0.35 | 0.35 | 0.35 | -0.01 | -0.02 | -0.01 | 0.56 | 0.55 | 0.65 | 0.00 | 0.02 | 0.01 | 0.718 | 0.408 | 68.22 | 7.9 |
| 17.0 | 0.37 | 0.41 | 0.39 | -0.02 | -0.01 | 0.00 | 0.52 | 0.51 | 0.55 | -0.02 | 0.02 | 0.00 | 0.724 | 0.366 | 63.04 | 6.8 |
| 17.5 | 0.44 | 0.45 | 0.42 | 0.00 | -0.02 | -0.01 | 0.48 | 0.48 | 0.52 | -0.01 | 0.03 | 0.01 | 0.739 | 0.332 | 58.83 | 5.7 |
| 18.0 | 0.50 | 0.52 | 0.47 | 0.00 | -0.01 | 0.00 | 0.48 | 0.49 | 0.47 | -0.01 | 0.01 | 0.00 | 0.771 | 0.312 | 56.93 | 4.6 |
| 18.5 | 0.52 | 0.53 | 0.52 | 0.01 | -0.02 | 0.01 | 0.45 | 0.43 | 0.45 | -0.01 | 0.01 | 0.00 | 0.779 | 0.286 | 53.55 | 4.0 |
| 19.0 | 0.57 | 0.60 | 0.55 | 0.01 | -0.01 | -0.01 | 0.42 | 0.42 | 0.44 | -0.01 | -0.01 | 0.01 | 0.802 | 0.268 | 51.55 | 3.4 |
| 19.5 | 0.61 | 0.63 | 0.61 | 0.00 | 0.00 | -0.01 | 0.43 | 0.44 | 0.41 | 0.00 | 0.00 | 0.00 | 0.827 | 0.258 | 51.09 | 2.9 |
| 20.0 | 0.65 | 0.65 | 0.64 | 0.01 | 0.00 | 0.00 | 0.41 | 0.43 | 0.42 | -0.01 | 0.01 | -0.01 | 0.841 | 0.248 | 50.36 | 2.5 |
| 20.5 | 0.67 | 0.71 | 0.68 | 0.00 | -0.01 | -0.01 | 0.43 | 0.44 | 0.43 | 0.00 | 0.00 | 0.00 | 0.865 | 0.252 | 52.46 | 2.3 |
| 21.0 | 0.68 | 0.72 | 0.68 | 0.00 | -0.01 | -0.01 | 0.44 | 0.45 | 0.44 | 0.01 | 0.00 | -0.01 | 0.872 | 0.254 | 54.10 | 2.3 |
| 21.5 | 0.71 | 0.72 | 0.70 | -0.01 | 0.00 | -0.01 | 0.43 | 0.45 | 0.43 | 0.00 | 0.00 | 0.01 | 0.878 | 0.248 | 54.11 | 2.1 |
| 22.0 | 0.71 | 0.74 | 0.72 | 0.01 | -0.01 | -0.01 | 0.45 | 0.47 | 0.45 | 0.00 | 0.01 | 0.00 | 0.886 | 0.258 | 57.49 | 2.2 |
| 22.5 | 0.72 | 0.71 | 0.74 | 0.00 | -0.01 | 0.00 | 0.45 | 0.49 | 0.46 | 0.01 | 0.01 | -0.01 | 0.892 | 0.263 | 59.96 | 2.2 |

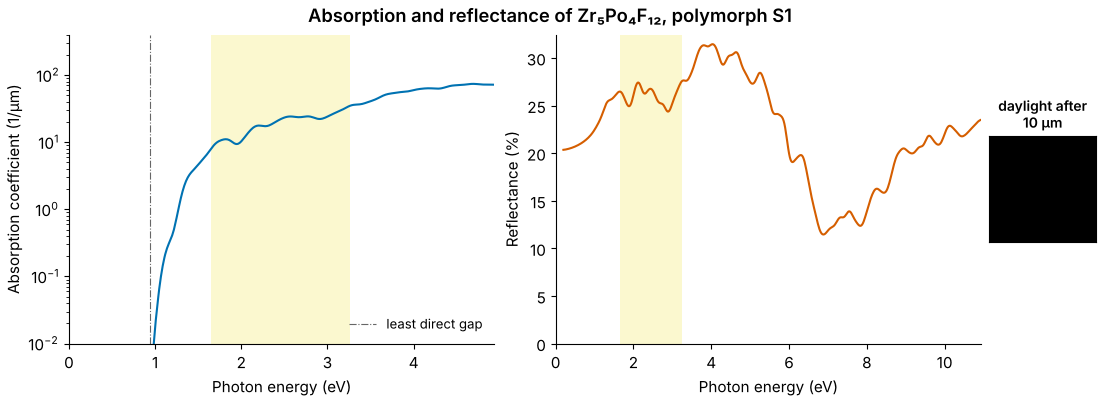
The absorption coefficient of the mean permittivity (left), and the reflectance face on as a mean over polarisations, smoothed by 0.05 eV (middle), moved up by 0.34 eV to HSE06's gap. Yellow marks the visible range. The square is the colour of daylight after 10 µm of the crystal, with no loss to reflection.

Daylight that has passed 10 µm of the crystal has the CIELAB coordinates L* 0, a* 0, b* 0, which is black. With no shift it has L* 0, a* 0, b* 0, which is black. Daylight and the eye are the CIE's standards, D65 and the observer of 1931.

These are the most prominent peaks of the mean ε₂ between bands below 11 eV, after smoothing by 0.1 eV. The shares are those of the transitions within 0.25 eV of each, by the shells on which they start and end.

| Energy (eV) | ε₂ | Largest shares |
| --- | --- | --- |
| 2.52 | 4.90 | Po p → Zr d 54% and Zr d → Zr d 19% |
| 3.76 | 7.13 | Po p → Zr d 52% and Zr d → Zr d 17% |
| 8.82 | 3.58 | F p → Zr d 29%, Po p → Zr s 9% and Po p → Zr d 9% |

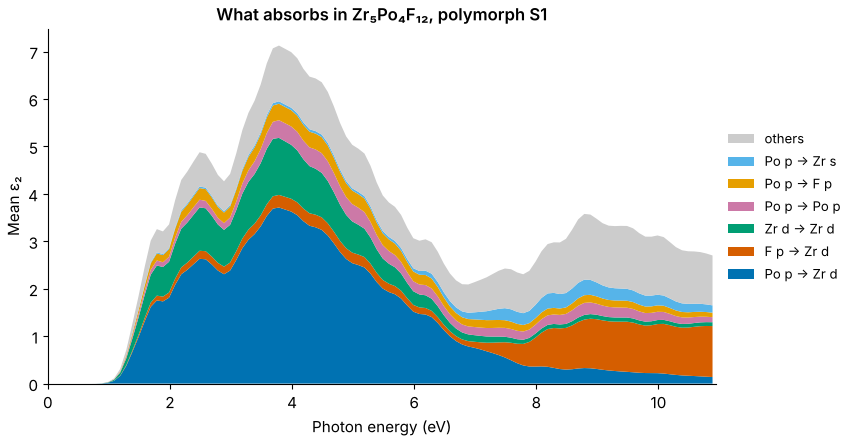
The mean ε₂, moved up by 0.34 eV to HSE06's gap, smoothed by 0.1 eV and split by the shells on which its transitions start and end. The shares are those at the coarser mesh's points, by the states' weights in the atoms' spheres.

#### Energy loss and films

A fast electron loses energy in proportion to −Im(1/ε), which peaks at a plasmon, where ε₁ passes through zero. A peak at which ε₁ stays far from zero comes from transitions between bands, and the main plasmon can lie above the range shown. Local fields, which are left out, move such peaks, and transitions above 30 eV count here only by their static part.

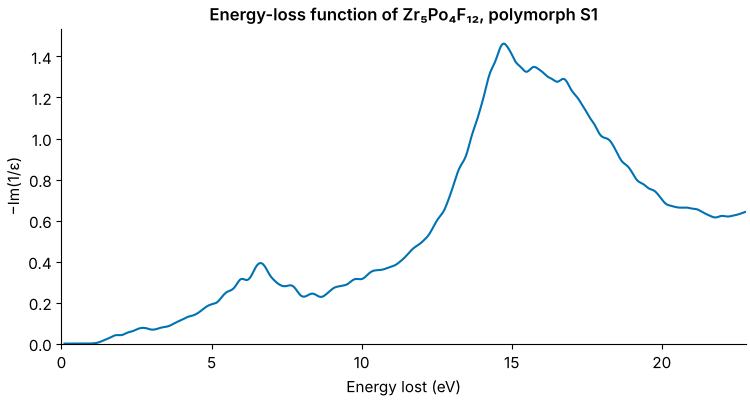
The loss function of the mean permittivity, as fast electrons would see it at small angles, moved up by 0.34 eV to HSE06's gap, smoothed by 0.1 eV.

| Peak (eV) | −Im(1/ε) | ε₁ there | ε₂ there |
| --- | --- | --- | --- |
| 6.64 | 0.39 | 0.80 | 2.22 |
| 14.74 | 1.46 | 0.10 | 0.66 |

A free-standing film of thickness d passes the share |(1 − r²) e^(iδ) / (1 − r² e^(2iδ))|² of the light, with r = (√ε − 1)/(√ε + 1) and δ = 2π √ε d/λ. The table gives it in %, for the mean permittivity.

| Wavelength (nm) | 50 nm | 200 nm | 1000 nm |
| --- | --- | --- | --- |
| 193 | 3.6 | 0.0 | 0.0 |
| 248 | 2.5 | 0.0 | 0.0 |
| 355 | 8.4 | 0.0 | 0.0 |
| 405 | 16.1 | 0.3 | 0.0 |
| 486 | 16.6 | 0.5 | 0.0 |
| 589 | 20.9 | 2.8 | 0.0 |
| 656 | 27.1 | 7.8 | 0.0 |
| 1064 | 50.6 | 80.0 | 30.8 |
| 1550 | 72.0 | 52.8 | 41.8 |
| 2500 | 87.4 | 44.3 | 80.7 |

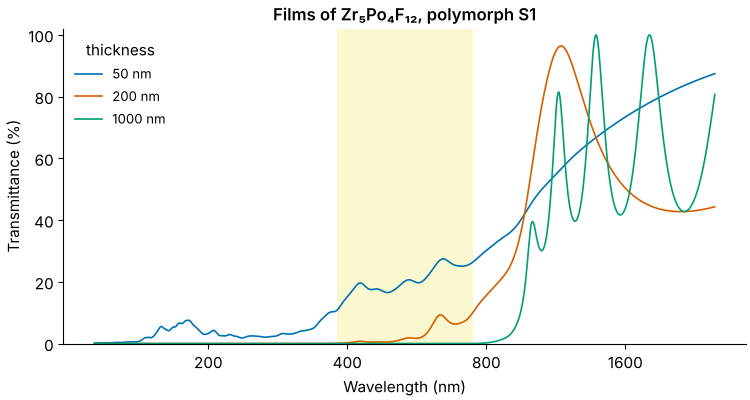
The transmittance of free-standing films of fine grains, with their interference fringes, moved up by 0.34 eV to HSE06's gap. Yellow marks the visible range.

#### Refractive index

Under the gap the principal indices are the roots of the tensor's eigenvalues, and the birefringence is the greatest less the least. The lattice's part, which lowers the index in the infrared, is left out.

| Wavelength (nm) | Least | Middle | Greatest | Mean | Birefringence |
| --- | --- | --- | --- | --- | --- |
| 1550 | 2.514 | 2.770 | 2.904 | 2.729 | 0.390 |
| 2500 | 2.473 | 2.712 | 2.827 | 2.671 | 0.354 |
| 5000 | 2.457 | 2.688 | 2.797 | 2.647 | 0.340 |

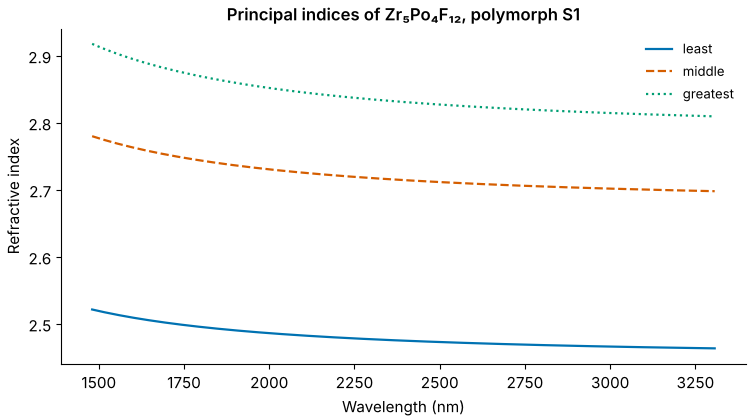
The three principal refractive indices where the crystal doesn't absorb by direct transitions, moved up by 0.34 eV to HSE06's gap. The lattice's part is left out.

Up to 0.70 eV the mean permittivity fits Sellmeier's form n² = 4.6545 + 2.3349 λ²/(λ² − 0.41140), with λ in µm, and misses by 8.5e-05 as a root mean square. From it come the group index, n − λ dn/dλ, and the dispersion of the group velocity, λ³/(2πc²) d²n/dλ². The lattice's part, which turns the dispersion negative in the infrared, is left out.

| Wavelength (nm) | Index | Group index | Dispersion (fs²/mm) |
| --- | --- | --- | --- |
| 2500 | 2.675 | 2.741 | 950 |

#### Excitons

The band structure's run gave the edges' curvatures along x, y and z, as inverse masses in units of the free electron's: 3.391, -0.241, 0.031 for holes and 0.315, 2.163, 0.042 for electrons. Their means are 1.060 and 0.840, so the reduced mass is μ = 1/(1.060 + 0.840) = 0.526. With the electronic permittivity ε = 6.99, the hydrogen model binds an exciton by 13.606 eV × μ/ε² = 147 meV, at a radius of 0.529 Å × ε/μ = 7.0 Å. That radius is under 8 Å, the least at which the model is trusted here, so the number only says that the exciton is tightly bound.

#### As a solar absorber

A film of thickness d with a mirror behind it absorbs the share 1 − exp(−2αd) of each energy in the standard spectrum AM1.5G (ASTM G173, 1000 W/m²), which gives its short-circuit current J. Its dark current is taken as the emission of a perfect absorber with its gap of 0.9374 eV, without spin–orbit coupling, at 300 K: J₀ = 2πq (kT)³ (x² + 2x + 2) exp(−x)/(h³c²) = 6.80e-11 mA/cm², with q the electron's charge and x the gap over kT. So a weak edge lowers the current, and isn't allowed to raise the open-circuit voltage, V = kT ln(J/J₀ + 1)/q. The efficiency is the greatest power on the diode's curve, J × V × the fill factor, over the sunlight's. All the sunlight above the gap would give 51.5 mA/cm² and 30.9%, which is Shockley and Queisser's limit. Defects, reflection and transport are left out.

| Thickness (nm) | J (mA/cm²) | Share of the light above the gap (%) | V (V) | Fill factor | Efficiency (%) |
| --- | --- | --- | --- | --- | --- |
| 50 | 23.07 | 45 | 0.686 | 0.844 | 13.4 |
| 100 | 29.97 | 58 | 0.693 | 0.845 | 17.5 |
| 200 | 34.92 | 68 | 0.697 | 0.845 | 20.6 |
| 500 | 38.98 | 76 | 0.700 | 0.846 | 23.1 |
| 1000 | 41.33 | 80 | 0.701 | 0.846 | 24.5 |
| 2000 | 43.55 | 84 | 0.703 | 0.846 | 25.9 |
| 5000 | 45.89 | 89 | 0.704 | 0.847 | 27.3 |

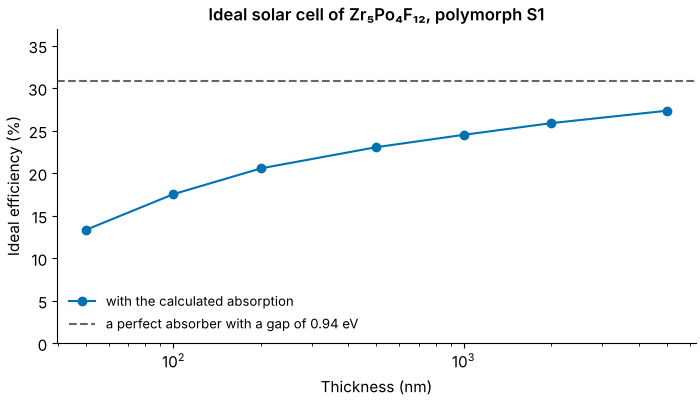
An ideal solar cell's efficiency against the film's thickness, with two passes of the light and a perfect absorber's dark current.

#### Error bars

Each value was found again from the coarser mesh's spectrum, and with the gap raised by its own error bar. Its error bar is the root of the sum of the two changes' squares. That covers the sampling of the Brillouin zone alone. The last column has each value with r²SCAN+rVV10's own gap, and so shows how much it hangs on the functional. Neither covers excitons, local fields or the lattice's motion.

|  | Finer mesh | Coarser mesh | Gap raised by its error bar | ± | With no shift |
| --- | --- | --- | --- | --- | --- |
| Mean electronic permittivity after the shift | 6.989 | 6.771 | 6.662 | 0.394 | 7.626 |
| Least principal permittivity | 6.011 | 5.896 | 5.775 | 0.262 | 6.459 |
| Greatest principal permittivity | 7.770 | 7.288 | 7.364 | 0.631 | 8.577 |
| Mean index at 1550 nm | 2.7291 | 2.6730 | 2.6438 | 0.1021 | – |
| Birefringence at 1550 nm without local fields | 0.3897 | 0.3063 | 0.3492 | 0.0927 | – |
| Energy at which absorption first reaches 1 per µm (eV) | 1.270 | 1.356 | 1.470 | 0.218 | 0.958 |
| Absorption 0.5 eV above the least direct gap (1/µm) | 3.77 | 1.73 | 4.36 | 2.12 | 2.85 |
| Absorption 1 eV above the least direct gap (1/µm) | 9.42 | 13.18 | 10.56 | 3.93 | 7.66 |
| Ideal solar efficiency of a 500 nm film (%) | 23.07 | 20.17 | 24.86 | 3.41 | 15.44 |
| Ideal solar efficiency of a 2 µm film (%) | 25.89 | 22.17 | 28.01 | 4.28 | 16.83 |
| Solar limit of a perfect absorber with the same gap (%) | 30.86 | 30.86 | 33.49 | 2.63 | 19.05 |
| Reflectance at 589 nm (%) | 27.68 | 25.18 | 24.44 | 4.09 | 27.14 |

The error bar of HSE06's gaps is the 0.2122 eV between its two meshes, and covers the mesh alone.

#### Limits

The shift rests on HSE06. Another hybrid can give another gap, which the error bars don't cover.

The exciton's radius is too small for the hydrogen model, so its binding is only a rough size.

Local fields differ between the axes, so they can change the birefringence by far more than its error bar here. A self-consistent response to a field includes them, and this spectrum doesn't.

Gaussians at a few k-points give the absorption just above the edge as separate bumps, and what they spill under the least direct gap is cut from ε₂ but kept in ε₁. So the onset and any thin film's efficiency are rough.



Further known sources of error: the limited number of empty bands.

## Carrier masses of Zr5Po4F12 (S1)

The bands are VASP's, in r²SCAN, with a Hubbard U where the polymorph has one.

The values are those of state S1, which stands for the polymorph.

### The bands

The cell, in Å, is the one relaxed in r²SCAN+rVV10, with 42 atoms. Tensors below are in its Cartesian frame, directions in square brackets are the nearest short multiples of its vectors, within 8°, and k-points are fractions of its reciprocal vectors.

```
    7.7769     0.0000     0.0000
   -2.3170     7.5259     0.0000
   -3.1325    -2.7691    14.1764
```

The density was found in r²SCAN without spin–orbit coupling, in VASP, with plane waves to 500 eV on a 4×4×2 mesh. rVV10, which serves the forces, is left out.

VASP printed these iterations, with the energy, its change and the residuals:

```
       N       E                     dE             d eps       ncg     rms          rms(c)
DAV:   1    -0.922043733143E+03   -0.92204E+03   -0.17797E+01 14808   0.169E+01    0.441E+00
DAV:   2    -0.921344803917E+03    0.69893E+00   -0.20876E+00 17136   0.122E+01    0.182E+00
DAV:   3    -0.921344489054E+03    0.31486E-03   -0.57743E-01 17760   0.295E+00    0.101E+00
DAV:   4    -0.921341244550E+03    0.32445E-02   -0.71676E-02 17984   0.151E+00    0.449E-01
DAV:   5    -0.921341734854E+03   -0.49030E-03   -0.17983E-02 17688   0.605E-01    0.128E-01
DAV:   6    -0.921342039970E+03   -0.30512E-03   -0.36261E-03 16592   0.315E-01    0.852E-02
DAV:   7    -0.921342065878E+03   -0.25909E-04   -0.88802E-04 10504   0.176E-01    0.238E-02
DAV:   8    -0.921342070544E+03   -0.46660E-05   -0.17298E-04  7856   0.891E-02    0.908E-03
DAV:   9    -0.921342065667E+03    0.48774E-05   -0.72878E-05  7456   0.733E-02
   1 F= -.92134207E+03 E0= -.92134207E+03  d E =-.201075E-32
```

Transport needs the bands' slopes within a few kT of each edge, which a uniform mesh smooths over where a valley is narrow. So the levels were found on a 6×6×4 mesh, and its spacing was then halved at some of the places where a band bends sharply near an edge, the sharpest first. That gave 223 distinct k-points, 76 of them on the uniform mesh. 8 valence and 13 conduction bands come within 1.2 eV of the edges, and BoltzTraP2 fitted each by a Fourier series that reaches 105 Å in real space. The density, the levels and the fit took 20063 s on 16 CPUs (AMD EPYC).

These are the levels in eV that VASP returned at the 160 k-points that come nearest to either edge, with the nearest first. V1 is the highest valence level and C1 the lowest conduction level.

| k | V3 | V2 | V1 | C1 | C2 | C3 |
| --- | --- | --- | --- | --- | --- | --- |
| (0, 0, 0.5) | 3.4728 | 3.7921 | 3.9259 | 4.5429 | 4.7798 | 4.9773 |
| (0.083, 0, −0.375) | 3.4648 | 3.7995 | 3.8557 | 4.5432 | 4.7772 | 4.9732 |
| (0, 0, 0.375) | 3.4704 | 3.7952 | 3.9255 | 4.5433 | 4.7789 | 4.9783 |
| (0.083, 0, −0.25) | 3.4591 | 3.8069 | 3.8546 | 4.5436 | 4.7749 | 4.9699 |
| (0.083, 0, 0.5) | 3.4692 | 3.7933 | 3.8560 | 4.5440 | 4.7795 | 4.9734 |
| (0, 0, 0.25) | 3.4649 | 3.8024 | 3.9246 | 4.5442 | 4.7768 | 4.9755 |
| (0, 0, 0.125) | 3.4596 | 3.8093 | 3.9236 | 4.5450 | 4.7748 | 4.9701 |
| (0.083, 0, −0.125) | 3.4552 | 3.8114 | 3.8534 | 4.5451 | 4.7739 | 4.9662 |
| (0, 0, 0) | 3.4574 | 3.8121 | 3.9232 | 4.5454 | 4.7740 | 4.9682 |
| (0.083, 0, 0.375) | 3.4693 | 3.7923 | 3.8553 | 4.5456 | 4.7802 | 4.9730 |
| (0.167, 0, −0.25) | 3.4499 | 3.6773 | 3.8108 | 4.5460 | 4.7743 | 4.9608 |
| (0.083, 0, 0) | 3.4553 | 3.8104 | 3.8528 | 4.5468 | 4.7749 | 4.9652 |
| (0.167, 0, 0.5) | 3.4602 | 3.6797 | 3.7973 | 4.5470 | 4.7787 | 4.9650 |
| (0.083, 0, 0.25) | 3.4651 | 3.7971 | 3.8542 | 4.5471 | 4.7791 | 4.9711 |
| (0.083, 0, 0.125) | 3.4593 | 3.8046 | 3.8531 | 4.5476 | 4.7769 | 4.9672 |
| (0.25, 0, −0.375) | 3.4361 | 3.5247 | 3.8090 | 4.5498 | 4.7759 | 4.9545 |
| (0.25, 0, −0.25) | 3.4330 | 3.5233 | 3.8119 | 4.5508 | 4.7752 | 4.9529 |
| (0.167, 0, 0) | 3.4504 | 3.6750 | 3.8076 | 4.5509 | 4.7768 | 4.9594 |
| (0.25, 0, 0.5) | 3.4411 | 3.5256 | 3.8021 | 4.5514 | 4.7783 | 4.9567 |
| (0.167, 0, 0.25) | 3.4608 | 3.6775 | 3.7940 | 4.5520 | 4.7809 | 4.9656 |
| (0, 0.083, 0.5) | 3.3649 | 3.7387 | 3.9277 | 4.5792 | 4.7958 | 4.9801 |
| (0, 0.083, 0.375) | 3.3650 | 3.7393 | 3.9276 | 4.5789 | 4.7967 | 4.9795 |
| (0.25, 0, −0.125) | 3.4335 | 3.5222 | 3.8093 | 4.5538 | 4.7766 | 4.9528 |
| (0, 0.083, −0.375) | 3.3620 | 3.7426 | 3.9266 | 4.5798 | 4.7925 | 4.9787 |
| (0.333, 0, −0.375) | 3.4010 | 3.5164 | 3.8113 | 4.5548 | 4.7774 | 4.9483 |
| (0, 0.083, 0.25) | 3.3623 | 3.7442 | 3.9264 | 4.5789 | 4.7945 | 4.9739 |
| (0.333, 0, 0.5) | 3.4039 | 3.5172 | 3.8068 | 4.5558 | 4.7791 | 4.9502 |
| (0, 0.083, −0.25) | 3.3581 | 3.7487 | 3.9247 | 4.5802 | 4.7892 | 4.9741 |
| (0, 0.083, 0.125) | 3.3584 | 3.7502 | 3.9246 | 4.5794 | 4.7909 | 4.9693 |
| (0.333, 0, −0.25) | 3.4007 | 3.5157 | 3.8105 | 4.5568 | 4.7777 | 4.9485 |
| (0, 0.083, −0.125) | 3.3555 | 3.7534 | 3.9234 | 4.5802 | 4.7875 | 4.9693 |
| (0, 0.083, 0) | 3.3557 | 3.7540 | 3.9233 | 4.5799 | 4.7881 | 4.9677 |
| (0.417, 0, 0.5) | 3.3815 | 3.5363 | 3.8103 | 4.5589 | 4.7804 | 4.9460 |
| (0.417, 0, −0.375) | 3.3806 | 3.5360 | 3.8113 | 4.5592 | 4.7799 | 4.9455 |
| (0.333, 0, 0.375) | 3.4079 | 3.5178 | 3.7995 | 4.5593 | 4.7817 | 4.9525 |
| (0.5, 0, 0.5) | 3.3728 | 3.5444 | 3.8115 | 4.5600 | 4.7811 | 4.9445 |
| (0.333, 0, −0.125) | 3.4032 | 3.5155 | 3.8049 | 4.5608 | 4.7798 | 4.9504 |
| (0.083, −0.167, 0.5) | 3.2401 | 3.5962 | 3.9197 | 4.6522 | 4.8274 | 4.9743 |
| (0.083, −0.167, −0.375) | 3.2413 | 3.5969 | 3.9196 | 4.6507 | 4.8288 | 4.9659 |
| (0.5, 0, 0.375) | 3.3744 | 3.5445 | 3.8088 | 4.5618 | 4.7819 | 4.9455 |
| (0.417, 0, 0.375) | 3.3849 | 3.5367 | 3.8046 | 4.5619 | 4.7824 | 4.9480 |
| (0.417, 0, −0.25) | 3.3827 | 3.5358 | 3.8070 | 4.5625 | 4.7811 | 4.9476 |
| (0.083, −0.167, 0.375) | 3.2385 | 3.5974 | 3.9182 | 4.6531 | 4.8214 | 4.9793 |
| (0.083, −0.167, −0.25) | 3.2413 | 3.5991 | 3.9180 | 4.6494 | 4.8250 | 4.9595 |
| (0.333, 0, 0.25) | 3.4107 | 3.5178 | 3.7937 | 4.5633 | 4.7837 | 4.9553 |
| (0.333, 0, 0) | 3.4073 | 3.5161 | 3.7977 | 4.5644 | 4.7823 | 4.9532 |
| (0.083, −0.167, 0.25) | 3.2372 | 3.5998 | 3.9159 | 4.6531 | 4.8148 | 4.9782 |
| (0.083, −0.167, −0.125) | 3.2401 | 3.6015 | 3.9158 | 4.6493 | 4.8184 | 4.9576 |
| (0.5, 0, 0.25) | 3.3783 | 3.5446 | 3.8023 | 4.5661 | 4.7837 | 4.9489 |
| (0.417, 0, 0.25) | 3.3889 | 3.5369 | 3.7974 | 4.5665 | 4.7845 | 4.9517 |
| (0.083, −0.167, 0.125) | 3.2371 | 3.6019 | 3.9143 | 4.6520 | 4.8114 | 4.9707 |
| (0.083, −0.167, 0) | 3.2383 | 3.6026 | 3.9142 | 4.6504 | 4.8130 | 4.9622 |
| (0.417, 0, −0.125) | 3.3867 | 3.5360 | 3.7999 | 4.5671 | 4.7833 | 4.9505 |
| (0.5, 0, 0.125) | 3.3824 | 3.5448 | 3.7956 | 4.5705 | 4.7855 | 4.9518 |
| (0.5, 0, 0) | 3.3841 | 3.5448 | 3.7928 | 4.5723 | 4.7862 | 4.9536 |
| (0, 0.167, 0.375) | 3.3135 | 3.5960 | 3.9063 | 4.6524 | 4.8384 | 4.9715 |
| (0, 0.167, 0.5) | 3.3126 | 3.5961 | 3.9055 | 4.6530 | 4.8347 | 4.9774 |
| (0, 0.167, 0.25) | 3.3134 | 3.5975 | 3.9054 | 4.6522 | 4.8360 | 4.9649 |
| (0.083, −0.083, −0.25) | 3.3550 | 3.7477 | 3.8991 | 4.5776 | 4.7873 | 4.9657 |
| (0, 0.167, −0.375) | 3.3113 | 3.5978 | 3.9033 | 4.6535 | 4.8270 | 4.9800 |
| (0.083, −0.083, −0.125) | 3.3514 | 3.7528 | 3.8973 | 4.5781 | 4.7845 | 4.9628 |
| (0, 0.167, 0.125) | 3.3123 | 3.5998 | 3.9031 | 4.6525 | 4.8288 | 4.9621 |
| (0.083, −0.083, −0.375) | 3.3587 | 3.7415 | 3.9007 | 4.5783 | 4.7901 | 4.9704 |
| (0.083, −0.25, −0.375) | 3.2380 | 3.4020 | 3.9017 | 4.7221 | 4.8780 | 4.9591 |
| (0.083, −0.083, 0) | 3.3500 | 3.7540 | 3.8963 | 4.5796 | 4.7833 | 4.9628 |
| (0.083, −0.083, 0.5) | 3.3604 | 3.7379 | 3.9011 | 4.5799 | 4.7908 | 4.9745 |
| (0.083, 0.083, −0.375) | 3.3675 | 3.7405 | 3.8253 | 4.5800 | 4.7959 | 4.9763 |
| (0.083, 0.083, 0.5) | 3.3710 | 3.7352 | 3.8267 | 4.5802 | 4.7999 | 4.9778 |
| (0, 0.167, 0) | 3.3109 | 3.6013 | 3.9010 | 4.6532 | 4.8218 | 4.9647 |
| (0, 0.167, −0.25) | 3.3102 | 3.6000 | 3.9010 | 4.6539 | 4.8206 | 4.9770 |
| (0.083, −0.25, 0.5) | 3.2362 | 3.4019 | 3.9010 | 4.7232 | 4.8704 | 4.9706 |
| (0.083, −0.25, −0.25) | 3.2384 | 3.4010 | 3.9010 | 4.7219 | 4.8738 | 4.9542 |
| (0.083, 0.083, −0.25) | 3.3644 | 3.7458 | 3.8233 | 4.5805 | 4.7927 | 4.9715 |
| (0.083, −0.083, 0.375) | 3.3589 | 3.7391 | 3.9002 | 4.5815 | 4.7892 | 4.9757 |
| (0.083, 0.083, 0.375) | 3.3730 | 3.7332 | 3.8267 | 4.5811 | 4.8025 | 4.9781 |
| (0, 0.167, −0.125) | 3.3101 | 3.6014 | 3.9001 | 4.6537 | 4.8185 | 4.9704 |
| (0.083, −0.083, 0.125) | 3.3515 | 3.7505 | 3.8967 | 4.5813 | 4.7841 | 4.9667 |
| (0.083, 0.083, −0.125) | 3.3636 | 3.7481 | 3.8220 | 4.5815 | 4.7921 | 4.9682 |
| (0.083, −0.25, 0.375) | 3.2342 | 3.4007 | 3.8993 | 4.7250 | 4.8561 | 4.9840 |
| (0.083, −0.25, −0.125) | 3.2371 | 3.3992 | 3.8993 | 4.7230 | 4.8605 | 4.9574 |
| (0.083, 0.083, 0.25) | 3.3721 | 3.7356 | 3.8254 | 4.5821 | 4.8016 | 4.9756 |
| (0.083, −0.083, 0.25) | 3.3552 | 3.7444 | 3.8984 | 4.5821 | 4.7864 | 4.9723 |
| (0.083, 0.083, 0) | 3.3655 | 3.7460 | 3.8222 | 4.5824 | 4.7942 | 4.9683 |
| (0.083, 0.083, 0.125) | 3.3690 | 3.7409 | 3.8236 | 4.5827 | 4.7981 | 4.9712 |
| (0.083, −0.25, 0) | 3.2349 | 3.3979 | 3.8977 | 4.7254 | 4.8465 | 4.9683 |
| (0.083, −0.25, 0.25) | 3.2328 | 3.3990 | 3.8976 | 4.7269 | 4.8436 | 4.9890 |
| (0.083, −0.25, 0.125) | 3.2331 | 3.3978 | 3.8969 | 4.7273 | 4.8396 | 4.9813 |
| (0.333, −0.083, −0.375) | 3.3401 | 3.4752 | 3.7580 | 4.5848 | 4.7841 | 4.9466 |
| (0.333, −0.083, −0.25) | 3.3397 | 3.4745 | 3.7592 | 4.5852 | 4.7841 | 4.9448 |
| (0.25, 0.083, −0.375) | 3.3699 | 3.5618 | 3.7553 | 4.5855 | 4.7988 | 4.9608 |
| (0.25, 0.083, 0.5) | 3.3732 | 3.5626 | 3.7514 | 4.5860 | 4.8027 | 4.9614 |
| (0.25, 0.083, −0.25) | 3.3701 | 3.5610 | 3.7558 | 4.5873 | 4.7971 | 4.9607 |
| (0.333, −0.083, 0.5) | 3.3420 | 3.4762 | 3.7534 | 4.5873 | 4.7849 | 4.9525 |
| (0.333, −0.083, −0.125) | 3.3410 | 3.4744 | 3.7564 | 4.5883 | 4.7850 | 4.9486 |
| (0.417, −0.083, −0.375) | 3.3252 | 3.4939 | 3.7580 | 4.5884 | 4.7890 | 4.9446 |
| (0.333, 0.083, 0.5) | 3.3409 | 3.5657 | 3.7534 | 4.5890 | 4.8016 | 4.9539 |
| (0.333, 0.083, −0.375) | 3.3405 | 3.5652 | 3.7552 | 4.5892 | 4.7984 | 4.9557 |
| (0.417, −0.083, 0.5) | 3.3260 | 3.4944 | 3.7555 | 4.5896 | 4.7884 | 4.9494 |
| (0.417, −0.083, −0.25) | 3.3267 | 3.4938 | 3.7564 | 4.5904 | 4.7901 | 4.9447 |
| (0.25, 0.083, −0.125) | 3.3739 | 3.5608 | 3.7525 | 4.5905 | 4.7984 | 4.9617 |
| (0.417, 0.083, 0.5) | 3.3236 | 3.5580 | 3.7555 | 4.5907 | 4.7985 | 4.9495 |
| (0.5, 0.083, 0.5) | 3.3193 | 3.5310 | 3.7563 | 4.5908 | 4.7936 | 4.9482 |
| (0.5, 0.083, 0.375) | 3.3198 | 3.5310 | 3.7561 | 4.5913 | 4.7955 | 4.9450 |
| (0.333, 0.083, 0.375) | 3.3452 | 3.5660 | 3.7487 | 4.5916 | 4.8053 | 4.9547 |
| (0.417, 0.083, −0.375) | 3.3261 | 3.5579 | 3.7545 | 4.5922 | 4.7964 | 4.9538 |
| (0.333, 0.083, −0.25) | 3.3439 | 3.5649 | 3.7530 | 4.5923 | 4.7975 | 4.9582 |
| (0.417, 0.083, 0.375) | 3.3259 | 3.5582 | 3.7526 | 4.5927 | 4.8016 | 4.9488 |
| (0.417, −0.083, 0.375) | 3.3286 | 3.4950 | 3.7503 | 4.5933 | 4.7889 | 4.9566 |
| (0.5, 0.083, −0.375) | 3.3224 | 3.5313 | 3.7527 | 4.5937 | 4.7928 | 4.9543 |
| (0.5, 0.083, 0.25) | 3.3235 | 3.5312 | 3.7522 | 4.5948 | 4.7974 | 4.9473 |
| (0.417, 0.083, −0.25) | 3.3316 | 3.5580 | 3.7501 | 4.5963 | 4.7964 | 4.9589 |
| (0.417, 0.083, 0.25) | 3.3315 | 3.5584 | 3.7474 | 4.5969 | 4.8036 | 4.9526 |
| (0.5, 0.083, −0.25) | 3.3271 | 3.5317 | 3.7474 | 4.5982 | 4.7936 | 4.9606 |
| (0.5, 0.083, 0.125) | 3.3280 | 3.5315 | 3.7469 | 4.5993 | 4.7980 | 4.9540 |
| (0.417, 0.083, −0.125) | 3.3369 | 3.5582 | 3.7449 | 4.6006 | 4.7985 | 4.9626 |
| (0.083, −0.333, −0.25) | 3.1586 | 3.2802 | 3.8597 | 4.7827 | 4.9196 | 4.9561 |
| (0.083, −0.333, −0.125) | 3.1567 | 3.2780 | 3.8593 | 4.7857 | 4.8993 | 4.9667 |
| (0.083, −0.333, −0.375) | 3.1593 | 3.2801 | 3.8592 | 4.7821 | 4.9154 | 4.9659 |
| (0.083, −0.333, 0.5) | 3.1587 | 3.2776 | 3.8580 | 4.7839 | 4.8960 | 4.9869 |
| (0.083, −0.333, 0.375) | 3.1569 | 3.2743 | 3.8569 | 4.7885 | 4.8754 | 5.0059 |
| (0.083, −0.333, 0.25) | 3.1548 | 3.2720 | 3.8565 | 4.7946 | 4.8601 | 5.0113 |
| (0, 0.25, 0.25) | 3.3314 | 3.4156 | 3.8523 | 4.7248 | 4.8869 | 4.9560 |
| (0, 0.25, 0.375) | 3.3311 | 3.4157 | 3.8521 | 4.7242 | 4.8860 | 4.9650 |
| (0, 0.25, 0.125) | 3.3310 | 3.4136 | 3.8509 | 4.7268 | 4.8749 | 4.9572 |
| (0, 0.25, 0.5) | 3.3304 | 3.4140 | 3.8504 | 4.7251 | 4.8739 | 4.9790 |
| (0, 0.25, 0) | 3.3300 | 3.4109 | 3.8487 | 4.7294 | 4.8590 | 4.9664 |
| (0, 0.25, −0.375) | 3.3295 | 3.4114 | 3.8482 | 4.7275 | 4.8588 | 4.9902 |
| (0, 0.25, −0.125) | 3.3292 | 3.4091 | 3.8470 | 4.7311 | 4.8486 | 4.9791 |
| (0, 0.25, −0.25) | 3.3290 | 3.4093 | 3.8468 | 4.7302 | 4.8486 | 4.9893 |
| (0.167, −0.167, −0.25) | 3.2122 | 3.5938 | 3.8097 | 4.6472 | 4.8166 | 4.9528 |
| (0.333, −0.167, −0.25) | 3.2390 | 3.4550 | 3.6303 | 4.6476 | 4.8143 | 4.9475 |
| (0.167, −0.167, 0) | 3.2090 | 3.5965 | 3.8070 | 4.6490 | 4.8077 | 4.9609 |
| (0.167, −0.25, 0.5) | 3.1795 | 3.3964 | 3.8301 | 4.7212 | 4.8648 | 4.9643 |
| (0.167, −0.25, −0.375) | 3.1825 | 3.3950 | 3.8297 | 4.7196 | 4.8677 | 4.9564 |
| (0.167, −0.167, 0.5) | 3.2103 | 3.5896 | 3.8131 | 4.6516 | 4.8208 | 4.9697 |
| (0.333, −0.167, 0.5) | 3.2386 | 3.4562 | 3.6286 | 4.6517 | 4.8147 | 4.9616 |
| (0.167, −0.25, 0.375) | 3.1765 | 3.3968 | 3.8291 | 4.7227 | 4.8537 | 4.9766 |
| (0.167, −0.25, −0.25) | 3.1839 | 3.3933 | 3.8283 | 4.7185 | 4.8615 | 4.9535 |
| (0.333, −0.167, 0) | 3.2401 | 3.4599 | 3.6275 | 4.6531 | 4.8093 | 4.9656 |
| (0.167, −0.167, 0.25) | 3.2074 | 3.5926 | 3.8103 | 4.6532 | 4.8113 | 4.9788 |
| (0.167, −0.25, 0.25) | 3.1752 | 3.3959 | 3.8274 | 4.7239 | 4.8409 | 4.9864 |
| (0.5, 0.167, 0.5) | 3.2952 | 3.4878 | 3.6223 | 4.6541 | 4.8229 | 4.9594 |
| (0.083, 0.167, 0.5) | 3.3971 | 3.5904 | 3.7806 | 4.6541 | 4.8401 | 4.9783 |
| (0.083, 0.167, 0.375) | 3.3979 | 3.5897 | 3.7822 | 4.6544 | 4.8458 | 4.9749 |
| (0.083, 0.167, −0.375) | 3.3961 | 3.5920 | 3.7779 | 4.6544 | 4.8321 | 4.9788 |
| (0.167, −0.25, 0.125) | 3.1764 | 3.3941 | 3.8261 | 4.7239 | 4.8344 | 4.9832 |
| (0.167, 0.167, 0.5) | 3.4073 | 3.5786 | 3.6599 | 4.6553 | 4.8424 | 4.9756 |
| (0.083, 0.167, 0.25) | 3.3982 | 3.5904 | 3.7818 | 4.6554 | 4.8453 | 4.9694 |
| (0.083, 0.167, −0.25) | 3.3955 | 3.5935 | 3.7758 | 4.6554 | 4.8265 | 4.9752 |
| (0.5, 0.167, 0.25) | 3.2978 | 3.4904 | 3.6215 | 4.6560 | 4.8285 | 4.9539 |
| (0.083, 0.167, 0.125) | 3.3977 | 3.5920 | 3.7797 | 4.6564 | 4.8389 | 4.9658 |
| (0.083, 0.167, −0.125) | 3.3957 | 3.5942 | 3.7755 | 4.6564 | 4.8262 | 4.9701 |
| (0.333, 0.167, 0.5) | 3.2972 | 3.5757 | 3.6339 | 4.6565 | 4.8372 | 4.9642 |
| (0.167, −0.333, −0.375) | 3.1472 | 3.2092 | 3.8246 | 4.7808 | 4.9114 | 4.9568 |
| (0.167, −0.333, −0.25) | 3.1480 | 3.2077 | 3.8244 | 4.7808 | 4.9035 | 4.9604 |
| (0.333, −0.167, 0.25) | 3.2397 | 3.4613 | 3.6257 | 4.6569 | 4.8113 | 4.9776 |
| (0.083, 0.167, 0) | 3.3966 | 3.5936 | 3.7771 | 4.6569 | 4.8310 | 4.9663 |
| (0.167, −0.333, 0.5) | 3.1456 | 3.2085 | 3.8241 | 4.7820 | 4.8987 | 4.9711 |
| (0.167, −0.333, −0.125) | 3.1474 | 3.2047 | 3.8239 | 4.7832 | 4.8832 | 4.9737 |
| (0.167, 0.167, −0.25) | 3.4070 | 3.5774 | 3.6583 | 4.6576 | 4.8304 | 4.9717 |

BoltzTraP2 returned 3.9383 eV for the valence band's top and 4.5429 eV for the conduction band's bottom. Their difference is a gap of 0.605 eV, against 0.602 eV in the run that relaxed the cell, which had rVV10 and other settings. A semilocal gap is too narrow, and a hybrid functional widens it by mixing in exact exchange. In separate runs in our DFT code, the dielectric-dependent hybrid of r²SCAN made this state's gap 0.625 eV wider than r²SCAN did, so for transport the two sides were moved that much further apart. That matters only for carriers that heat excites across it, and leaves the masses as they are.

A series can swing between its points, so 28 further k-points beside the edges were calculated and kept out of the fit:

| k | V1 calculated | V1 fitted | C1 calculated | C1 fitted |
| --- | --- | --- | --- | --- |
| (0.005, −0.012, −0.011) | 3.9234 | 3.9235 | 4.5461 | 4.5462 |
| (−0.026, −0.009, 0.028) | 3.9146 | 3.9113 | 4.5458 | 4.5459 |
| (−0.016, 0.032, −0.071) | 3.9243 | 3.9246 | 4.5510 | 4.5511 |
| (−0.068, 0.059, 0.057) | 3.9020 | 3.9006 | 4.5629 | 4.5630 |
| (0.005, −0.012, 0.239) | 3.9246 | 3.9247 | 4.5453 | 4.5453 |
| (−0.026, −0.009, 0.278) | 3.9163 | 3.9132 | 4.5440 | 4.5441 |
| (−0.016, 0.032, 0.179) | 3.9254 | 3.9256 | 4.5497 | 4.5498 |
| (−0.068, 0.059, 0.307) | 3.9049 | 3.9036 | 4.5613 | 4.5614 |
| (0.005, −0.012, 0.489) | 3.9261 | 3.9262 | 4.5437 | 4.5438 |
| (−0.026, −0.009, −0.472) | 3.9173 | 3.9147 | 4.5435 | 4.5436 |
| (−0.016, 0.032, 0.429) | 3.9273 | 3.9276 | 4.5486 | 4.5487 |
| (−0.068, 0.059, −0.443) | 3.9056 | 3.9045 | 4.5635 | 4.5635 |
| (0.005, 0.155, 0.239) | 3.9059 | 3.9056 | 4.6415 | 4.6414 |
| (−0.026, 0.158, 0.278) | 3.9265 | 3.9284 | 4.6434 | 4.6433 |
| (−0.016, 0.199, 0.179) | 3.9022 | 3.9028 | 4.6807 | 4.6809 |
| (−0.068, 0.226, 0.307) | 3.9121 | 3.9121 | 4.7022 | 4.7023 |
| (0.005, 0.155, 0.489) | 3.9066 | 3.9061 | 4.6421 | 4.6421 |
| (−0.026, 0.158, −0.472) | 3.9265 | 3.9284 | 4.6450 | 4.6449 |
| (−0.016, 0.199, 0.429) | 3.9038 | 3.9043 | 4.6810 | 4.6811 |
| (−0.068, 0.226, −0.443) | 3.9110 | 3.9111 | 4.7042 | 4.7042 |
| (0.171, −0.012, 0.489) | 3.7959 | 3.7978 | 4.5483 | 4.5480 |
| (0.14, −0.009, −0.472) | 3.7971 | 3.8103 | 4.5459 | 4.5457 |
| (0.15, 0.032, 0.429) | 3.7872 | 3.7879 | 4.5533 | 4.5537 |
| (0.099, 0.059, −0.443) | 3.8089 | 3.8177 | 4.5631 | 4.5633 |
| (0.171, −0.012, −0.261) | 3.8095 | 3.8118 | 4.5466 | 4.5463 |
| (0.14, −0.009, −0.222) | 3.8105 | 3.8183 | 4.5455 | 4.5454 |
| (0.15, 0.032, −0.321) | 3.8002 | 3.7993 | 4.5511 | 4.5515 |
| (0.099, 0.059, −0.193) | 3.8076 | 3.8164 | 4.5641 | 4.5644 |

Over all the bands, weighted by how near each level is to its edge, the root mean square miss is 2.2 meV. The series overshoots the calculated edges by 11 meV at most.

### Valleys and band edges

A valley is a minimum of a band's distance from the gap. Minima with a barrier of under 15 meV between them count as one valley, which is placed at a point of symmetry if it holds one, and its depth is that of its lowest point. These lie within 0.3 eV of their edge. Copies are those that symmetry makes, less any that are joined in that way, and more copies or bands hold more carriers at the same energy.

| Carriers | k | Depth (eV) | Copies | Bands |
| --- | --- | --- | --- | --- |
| holes | (0, 0, 0.5) | 0.000 | 1 | 1 |
| holes | (0, 0, 0) | 0.120 | 1 | 1 |
| electrons | (0, 0, 0.5) | 0.000 | 1 | 1 |
| electrons | (0, 0, 0) | 0.230 | 1 | 1 |

The highest valence band is 0.53 eV wide among the calculated points, and the lowest conduction band 0.32 eV.

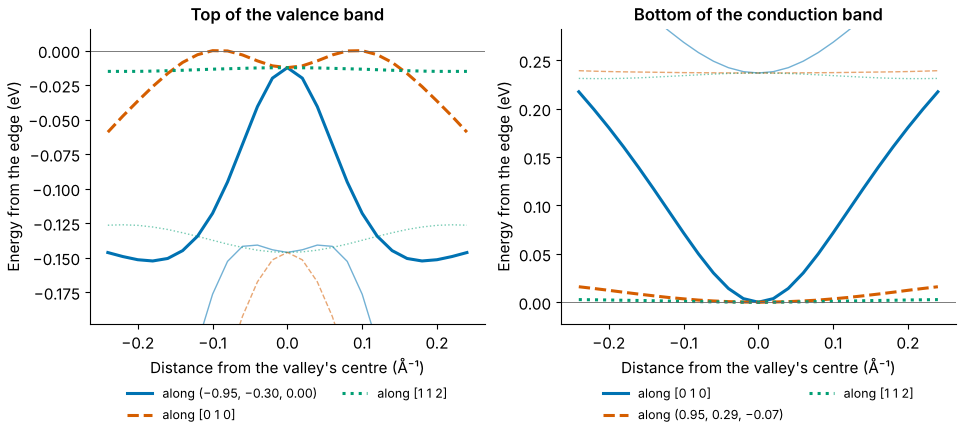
The interpolated bands of Zr5Po4F12 (S1) near each edge, in r²SCAN, along the three principal axes of that side's conductivity. Thick lines are the band at the edge, and thin ones any of the next three that come into view. The two panels have their own scales.

The band at the holes' edge, in eV from that edge, through k = (0, 0, 0.5):

| Distance (Å⁻¹) | Along (−0.95, −0.30, 0.00) | Along [0 1 0] | Along [1 1 2] |
| --- | --- | --- | --- |
| −0.24 | −0.1463 | −0.0591 | −0.0151 |
| −0.22 | −0.1492 | −0.0475 | −0.0151 |
| −0.20 | −0.1515 | −0.0366 | −0.0151 |
| −0.18 | −0.1524 | −0.0261 | −0.0149 |
| −0.16 | −0.1506 | −0.0166 | −0.0146 |
| −0.14 | −0.1449 | −0.0086 | −0.0143 |
| −0.12 | −0.1344 | −0.0030 | −0.0139 |
| −0.10 | −0.1179 | −0.0001 | −0.0135 |
| −0.08 | −0.0952 | −0.0003 | −0.0132 |
| −0.06 | −0.0679 | −0.0032 | −0.0129 |
| −0.04 | −0.0406 | −0.0075 | −0.0126 |
| −0.02 | −0.0200 | −0.0111 | −0.0125 |
| 0.00 | −0.0124 | −0.0124 | −0.0124 |
| 0.02 | −0.0200 | −0.0111 | −0.0125 |
| 0.04 | −0.0406 | −0.0075 | −0.0126 |
| 0.06 | −0.0679 | −0.0032 | −0.0129 |
| 0.08 | −0.0952 | −0.0003 | −0.0132 |
| 0.10 | −0.1179 | −0.0001 | −0.0135 |
| 0.12 | −0.1344 | −0.0030 | −0.0139 |
| 0.14 | −0.1449 | −0.0086 | −0.0143 |
| 0.16 | −0.1506 | −0.0166 | −0.0146 |
| 0.18 | −0.1524 | −0.0261 | −0.0149 |
| 0.20 | −0.1515 | −0.0366 | −0.0151 |
| 0.22 | −0.1492 | −0.0475 | −0.0151 |
| 0.24 | −0.1463 | −0.0591 | −0.0151 |

Its rise is its mean move away from the gap at ±0.04 Å⁻¹, and a parabola has m/mₑ = 3.81 eV Å² × k² over that rise. These masses are the fitted series' at this one point, and the next section's average over all the warm carriers.

| Along | Rise (meV) | Mass (mₑ) |
| --- | --- | --- |
| (−0.95, −0.30, 0.00) | 28.20 | 0.22 |
| [0 1 0] | −4.90 | bends towards the gap |
| [1 1 2] | 0.20 | flat |

The band at the electrons' edge, in eV from that edge, through k = (0, 0, 0.5):

| Distance (Å⁻¹) | Along [0 1 0] | Along (0.95, 0.29, −0.07) | Along [1 1 2] |
| --- | --- | --- | --- |
| −0.24 | 0.2175 | 0.0160 | 0.0027 |
| −0.22 | 0.1995 | 0.0142 | 0.0025 |
| −0.20 | 0.1805 | 0.0123 | 0.0023 |
| −0.18 | 0.1604 | 0.0103 | 0.0020 |
| −0.16 | 0.1392 | 0.0084 | 0.0018 |
| −0.14 | 0.1171 | 0.0066 | 0.0015 |
| −0.12 | 0.0944 | 0.0049 | 0.0012 |
| −0.10 | 0.0717 | 0.0035 | 0.0009 |
| −0.08 | 0.0499 | 0.0022 | 0.0006 |
| −0.06 | 0.0302 | 0.0013 | 0.0004 |
| −0.04 | 0.0142 | 0.0006 | 0.0002 |
| −0.02 | 0.0037 | 0.0002 | 0.0000 |
| 0.00 | 0.0000 | 0.0000 | 0.0000 |
| 0.02 | 0.0037 | 0.0002 | 0.0000 |
| 0.04 | 0.0142 | 0.0006 | 0.0002 |
| 0.06 | 0.0302 | 0.0013 | 0.0004 |
| 0.08 | 0.0499 | 0.0022 | 0.0006 |
| 0.10 | 0.0717 | 0.0035 | 0.0009 |
| 0.12 | 0.0944 | 0.0049 | 0.0012 |
| 0.14 | 0.1171 | 0.0066 | 0.0015 |
| 0.16 | 0.1392 | 0.0084 | 0.0018 |
| 0.18 | 0.1604 | 0.0103 | 0.0020 |
| 0.20 | 0.1805 | 0.0123 | 0.0023 |
| 0.22 | 0.1995 | 0.0142 | 0.0025 |
| 0.24 | 0.2175 | 0.0160 | 0.0027 |

Its rises and masses are found in the same way. A rise that is smaller than the fit's miss gives only a rough mass.

| Along | Rise (meV) | Mass (mₑ) |
| --- | --- | --- |
| [0 1 0] | 14.20 | 0.43 |
| (0.95, 0.29, −0.07) | 0.60 | 10 |
| [1 1 2] | 0.20 | flat |

### Effective masses

The mass that counts for conduction averages over every valley and band that the carriers occupy. With one time τ between collisions, σ = ne²τ/m, so the calculated σ/τ and n give the tensor 1/m without any knowledge of τ.

For holes at 300 K, BoltzTraP2 returned these densities and conductivities, with σ/τ in 10¹⁶ S/(m s):

| Fermi level into the band (eV) | Holes per cm³ | xx | xy | xz | yy | yz | zz |
| --- | --- | --- | --- | --- | --- | --- | --- |
| −0.230 | 1.05×10¹⁶ | 0.0950 | 0.0256 | 0.0000 | 0.0213 | 0.0000 | 0.0001 |
| −0.210 | 2.27×10¹⁶ | 0.2060 | 0.0555 | 0.0000 | 0.0461 | 0.0000 | 0.0003 |
| −0.190 | 4.93×10¹⁶ | 0.4463 | 0.1203 | 0.0000 | 0.0999 | 0.0001 | 0.0006 |
| −0.170 | 1.07×10¹⁷ | 0.9671 | 0.2606 | 0.0001 | 0.2164 | 0.0002 | 0.0013 |
| −0.150 | 2.31×10¹⁷ | 2.0945 | 0.5643 | 0.0002 | 0.4687 | 0.0004 | 0.0028 |
| −0.130 | 5.01×10¹⁷ | 4.5317 | 1.2210 | 0.0003 | 1.0140 | 0.0009 | 0.0060 |
| −0.110 | 1.08×10¹⁸ | 9.7834 | 2.6361 | 0.0007 | 2.1895 | 0.0020 | 0.0130 |
| −0.090 | 2.33×10¹⁸ | 21.0233 | 5.6650 | 0.0016 | 4.7063 | 0.0043 | 0.0278 |
| −0.070 | 4.96×10¹⁸ | 44.7363 | 12.0559 | 0.0034 | 10.0213 | 0.0091 | 0.0590 |
| −0.050 | 1.04×10¹⁹ | 93.3113 | 25.1501 | 0.0072 | 20.9341 | 0.0187 | 0.1222 |
| −0.030 | 2.11×10¹⁹ | 187.2890 | 50.4828 | 0.0154 | 42.1700 | 0.0365 | 0.2426 |
| −0.010 | 4.05×10¹⁹ | 351.8130 | 94.7577 | 0.0321 | 79.9104 | 0.0659 | 0.4522 |
| +0.010 | 7.17×10¹⁹ | 600.1340 | 161.0380 | 0.0648 | 139.1010 | 0.1093 | 0.7864 |

Between those rows, the 1.0×10¹⁷ holes per cm³ of a net doping of 10¹⁷ have this σ/τ, in the same unit:

```
    0.9055     0.2440     0.0001
    0.2440     0.2026     0.0002
    0.0001     0.0002     0.0012
```

Dividing by ne²/mₑ = 0.2818, also in that unit, gives 1/m in 1/mₑ:

```
    3.213     0.866     0.000
    0.866     0.719     0.001
    0.000     0.001     0.004
```

Its principal masses are 0.29 along (0.95, 0.30, 0.00), 2.2 along [0 1 0] and over 30 along [1 1 2]. The conductivity mass of grains side by side is their harmonic mean, 0.762 mₑ. The Fermi level lies 0.172 eV from the edge, inside the gap, where one parabolic band of free electrons would hold 3.27×10¹⁶ per cm³. The density-of-states mass is therefore (1.00×10¹⁷/3.27×10¹⁶)^(2/3) = 2.11 mₑ.

With four different tenths of the k-points left out of the fit, though never the two at the edges, the conductivity mass is 0.7676, 0.7638, 0.7672 and 0.7737. Its largest change, 0.012 mₑ, is taken as the error from the sampling.

For electrons at 300 K, BoltzTraP2 returned these densities and conductivities, with σ/τ in 10¹⁶ S/(m s):

| Fermi level into the band (eV) | Electrons per cm³ | xx | xy | xz | yy | yz | zz |
| --- | --- | --- | --- | --- | --- | --- | --- |
| −0.250 | 1.36×10¹⁶ | 0.0061 | −0.0180 | 0.0000 | 0.0597 | 0.0001 | 0.0003 |
| −0.230 | 2.96×10¹⁶ | 0.0132 | −0.0391 | −0.0001 | 0.1294 | 0.0001 | 0.0007 |
| −0.210 | 6.41×10¹⁶ | 0.0285 | −0.0848 | −0.0002 | 0.2805 | 0.0003 | 0.0015 |
| −0.190 | 1.39×10¹⁷ | 0.0618 | −0.1837 | −0.0004 | 0.6080 | 0.0006 | 0.0032 |
| −0.170 | 3.01×10¹⁷ | 0.1340 | −0.3980 | −0.0008 | 1.3173 | 0.0013 | 0.0070 |
| −0.150 | 6.52×10¹⁷ | 0.2902 | −0.8618 | −0.0018 | 2.8527 | 0.0028 | 0.0151 |
| −0.130 | 1.41×10¹⁸ | 0.6277 | −1.8644 | −0.0039 | 6.1712 | 0.0060 | 0.0326 |
| −0.110 | 3.04×10¹⁸ | 1.3543 | −4.0239 | −0.0083 | 13.3184 | 0.0128 | 0.0703 |
| −0.090 | 6.55×10¹⁸ | 2.9067 | −8.6416 | −0.0176 | 28.5996 | 0.0274 | 0.1503 |
| −0.070 | 1.39×10¹⁹ | 6.1697 | −18.3652 | −0.0366 | 60.7680 | 0.0575 | 0.3165 |
| −0.050 | 2.92×10¹⁹ | 12.8018 | −38.2044 | −0.0724 | 126.3620 | 0.1169 | 0.6454 |
| −0.030 | 5.88×10¹⁹ | 25.4342 | −76.2743 | −0.1310 | 252.0810 | 0.2227 | 1.2384 |

Between those rows, the 1.0×10¹⁷ electrons per cm³ of a net doping of 10¹⁷ have this σ/τ, in the same unit:

```
    0.0445    -0.1323    -0.0003
   -0.1323     0.4379     0.0004
   -0.0003     0.0004     0.0023
```

Dividing by ne²/mₑ = 0.2818, also in that unit, gives 1/m in 1/mₑ:

```
    0.158    -0.469    -0.001
   -0.469     1.554     0.002
   -0.001     0.002     0.008
```

Its principal masses are 0.59 along [0 1 0], over 30 along (0.95, 0.29, −0.07) and over 30 along [1 1 2]. The conductivity mass of grains side by side is their harmonic mean, 1.74 mₑ. The Fermi level lies 0.198 eV from the edge, inside the gap, where one parabolic band of free electrons would hold 1.18×10¹⁶ per cm³. The density-of-states mass is therefore (1.00×10¹⁷/1.18×10¹⁶)^(2/3) = 4.16 mₑ.

With four different tenths of the k-points left out of the fit, though never the two at the edges, the conductivity mass is 1.747, 1.747, 1.746 and 1.747. Its largest change, 0.0036 mₑ, is taken as the error from the sampling. BoltzTraP2's four fits and sums, for both carriers, took 17 s on 4 CPUs (Intel Xeon @ 2.80GHz).

Hotter carriers reach further from the edge, where a band is no longer a parabola and other valleys begin:

| Carriers | T (K) | Lightest | Middle | Heaviest | Conductivity mass | Density-of-states mass |
| --- | --- | --- | --- | --- | --- | --- |
| holes | 300 | 0.287 | 2.23 | over 30 | 0.762 | 2.11 |
| holes | 600 | 0.419 | 1.61 | over 30 | 0.995 | 1.91 |
| holes | 900 | 0.585 | 1.39 | over 30 | 1.23 | 1.88 |
| electrons | 300 | 0.589 | over 30 | over 30 | 1.74 | 4.16 |
| electrons | 600 | 0.773 | over 30 | over 30 | 2.30 | 3.20 |
| electrons | 900 | 1.06 | over 30 | over 30 | 3.14 | 2.87 |

### The undoped crystal

A band holds carriers as N = 2(m kT/2πħ²)^(3/2) levels at its edge would, with m the density-of-states mass above. Heat then excites nᵢ = √(N_c N_v) exp(−E_g/2kT) of each kind. The gap is 0.605 + 0.625 = 1.230 eV, with the correction from the dielectric-dependent hybrid of r²SCAN, and is kept at its value for atoms at rest. Hybrids differ in how much exact exchange they mix in, and so in the gap. In the calculation of this polymorph's optics, HSE06 widens it by 0.937 − 0.602 = 0.335 eV. That would multiply nᵢ at 300 K by exp((0.625 − 0.335) eV/2kT), which is about 270, and shows how uncertain nᵢ is.

| T (K) | N_c (per cm³) | N_v (per cm³) | E_g/2kT | nᵢ (per cm³) | Fermi level above the valence top (eV) |
| --- | --- | --- | --- | --- | --- |
| 300 | 2.13×10²⁰ | 7.67×10¹⁹ | 23.78 | 6.00×10⁹ | 0.602 |
| 600 | 4.06×10²⁰ | 1.87×10²⁰ | 11.89 | 1.89×10¹⁵ | 0.595 |
| 900 | 6.33×10²⁰ | 3.35×10²⁰ | 7.93 | 1.66×10¹⁷ | 0.590 |

### The Hall effect

With one kind of carrier alone, a Hall measurement gives n/r in place of the carriers' density n. With one time between collisions, the factor r is 1 for a single parabolic band, and departs from it where bands are warped or where light and heavy carriers conduct together. The sums were taken on a mesh of 75×75×35. For each carrier, S is the sum of v²(−∂f/∂E) along an axis, in 1/mₑ, and A is that of the slopes times the band's curvature in the plane of two axes, in 1/mₑ². For a field along axis 3, r₃ = A₁₂/(S₁S₂), and likewise for the others. None is given where the carriers would have to move along an axis with a mass over 3, since they would hop. A time that changes with energy would raise r. The fit and these sums took 9 s on 16 CPUs (Intel Xeon @ 2.80GHz).

For holes, axes 1, 2 and 3 lie along (−0.95, −0.30, 0.00), [0 1 0] and [1 1 2].

| T (K) | Per cm³ | S₁ | S₂ | S₃ | A₂₃ | A₁₃ | A₁₂ | r₃ |
| --- | --- | --- | --- | --- | --- | --- | --- | --- |
| 300 | 10¹⁷ | 3.484 | 0.4480 | 0.004267 | 0.004727 | 0.009609 | 1.377 | 0.88 |
| 300 | 10¹⁹ | 3.450 | 0.4451 | 0.004166 | 0.004772 | 0.008937 | 1.345 | 0.88 |
| 300 | 10²⁰ | 3.105 | 0.4403 | 0.003945 | 0.006329 | 0.004902 | 1.105 | 0.81 |
| 600 | 10¹⁷ | 2.388 | 0.6205 | 0.005537 | 0.01213 | 0.003395 | 0.8135 | 0.55 |
| 600 | 10¹⁹ | 2.365 | 0.6243 | 0.005565 | 0.01229 | 0.003262 | 0.8014 | 0.54 |
| 600 | 10²⁰ | 2.155 | 0.6623 | 0.005864 | 0.01376 | 0.002288 | 0.7001 | 0.49 |
| 900 | 10¹⁷ | 1.706 | 0.7240 | 0.005305 | 0.01251 | 0.001130 | 0.5271 | 0.43 |
| 900 | 10¹⁹ | 1.693 | 0.7262 | 0.005308 | 0.01255 | 0.001081 | 0.5214 | 0.42 |
| 900 | 10²⁰ | 1.579 | 0.7456 | 0.005323 | 0.01279 | 6.871×10⁻⁴ | 0.4724 | 0.40 |

### Limits

A mass's error bar is its largest change when a tenth of the k-points is left out of the fit. That covers the sampling alone, and not the functional or the model. Along [1 1 2] the holes' mass is over 3, so their motion that way would be by hopping, and band transport's values along it aren't to be believed. Along (0.95, 0.29, −0.07) and [1 1 2] the electrons' mass is over 3, so their motion that way would be by hopping, and band transport's values along it aren't to be believed. Spin–orbit coupling is left out of S1, though heavy elements make up much of a band edge in the run that relaxed the cell, so that side's mass is uncertain. No Boltzmann mobility is given. It would need the static permittivity and the elastic constants of this cell from DFT. Whether the crystal can be doped is a question for its defects.
